# Simulated properties of KH2Pb2AuO4, polymorph S25

The nominal charges in KH2Pb2AuO4 are K +1, H +1, Pb +2, Au +1 and O -2. A structure search gave the polymorphs and their orderings their names. “The learned potential” is the interatomic potential of that search. Our DFT code, like VASP, is a plane-wave DFT code. These logs supplement a report on the compound, whose other calculations supply the inputs that aren't derived here.

S25, an ordered state, as relaxed in r²SCAN+rVV10 with no U, in fractional coordinates:
P1; a 8.616, b 8.840, c 9.573, α 92.2, β 90.5, γ 119.0
K 0.746 0.817 0.179
K 0.269 0.732 0.467
K 0.696 0.719 0.725
K 0.229 0.637 0.017
H 0.994 0.707 0.158
H 0.461 0.648 0.323
H 0.948 0.731 0.406
H 0.726 0.796 0.464
H 0.003 0.716 0.646
H 0.243 0.658 0.735
H 0.995 0.747 0.897
H 0.513 0.808 0.875
Pb 0.193 0.315 0.241
Pb 0.426 0.037 0.200
Pb 0.764 0.114 0.474
Pb 0.555 0.378 0.462
Pb 0.206 0.340 0.727
Pb 0.415 0.073 0.738
Pb 0.781 0.140 0.959
Pb 0.547 0.416 0.999
Au 0.860 0.402 0.230
Au 0.105 0.039 0.485
Au 0.863 0.415 0.721
Au 0.116 0.052 0.979
O 0.526 0.157 0.970
O 0.723 0.138 0.215
O 0.447 0.296 0.227
O 0.250 0.316 0.981
O 0.379 0.602 0.242
O 0.937 0.782 0.496
O 0.625 0.817 0.456
O 0.001 0.663 0.249
O 0.499 0.104 0.459
O 0.706 0.153 0.717
O 0.471 0.349 0.738
O 0.264 0.299 0.479
O 0.344 0.636 0.742
O 0.982 0.791 0.989
O 0.598 0.852 0.954
O 0.031 0.672 0.730
K has 5 to 7 O at 2.60–3.16 Å (uncounted ones from 3.18); H has 1 O at 0.98–0.99 Å; Pb has 3 or 4 O at 2.22–2.56 Å; Au has 2 O at 2.02–2.04 Å.
By those neighbours, the K polyhedra share corners and edges with one another and form sheets; no two H share an anion; the Pb polyhedra share corners and edges with one another and form chains; no two Au share an anion. All the bonds between cations and anions together form a three-dimensional network.

A calculation below may use another cell or other axes, or relax the structure again.

## Charges and bonding of KH2Pb2AuO4 in polymorph S25

It is one ordered structure, in space group P1.

Bader's analysis divides space at the surfaces across which the electron density has no gradient, so that each nucleus has a basin. The basins were found in the density of all electrons, rebuilt from the projector-augmented waves, with the weights of Yu and Trinkle in critic2. The smooth valence density was then added up in them, since a grid can't resolve the cusps at the nuclei.

The cell has 40 atoms, and these vectors in Å, which fix the axes x, y and z and all fractional coordinates: a₁ = (8.6159, 0.0323, -0.0500); a₂ = (4.2614, 7.7450, -0.0221); a₃ = (-0.0288, 0.4593, 9.5623). The density is that of r²SCAN+rVV10 in VASP at 600 eV, on a 3×2×2 mesh of k-points, and is tabulated on a grid of 128×128×144 points.

```
       N       E                     dE             d eps       ncg     rms          rms(c)
DAV:   1    -0.839172435608E+03   -0.83917E+03   -0.73908E+00  5392   0.199E+01    0.389E+00
DAV:   2    -0.838858394823E+03    0.31404E+00   -0.12597E+00  5704   0.109E+01    0.359E+00
DAV:   3    -0.838853903178E+03    0.44916E-02   -0.29397E-01  6056   0.304E+00    0.320E+00
DAV:   4    -0.838871948510E+03   -0.18045E-01   -0.92740E-02  6008   0.292E+00    0.882E-01
DAV:   5    -0.838851448691E+03    0.20500E-01   -0.47331E-02  5952   0.228E+00    0.272E-01
DAV:   6    -0.838852753670E+03   -0.13050E-02   -0.23654E-02  6056   0.696E-01    0.208E-01
DAV:   7    -0.838852603085E+03    0.15058E-03   -0.16504E-03  5696   0.336E-01    0.978E-02
DAV:   8    -0.838852629411E+03   -0.26326E-04   -0.37257E-04  4728   0.112E-01    0.388E-02
DAV:   9    -0.838852621446E+03    0.79645E-05   -0.54971E-05  3680   0.681E-02
   1 F= -.83885262E+03 E0= -.83885262E+03  d E =-.873135E-22
```

This is critic2's table, with the atoms in order of atomic number. Volumes are in bohr³, each of 0.14818 Å³. The last column has the valence electrons in each basin, and the columns cp, ncp and mult, which label the sites, aren't used. Nor are Pop and Lap, the sums of the whole density and its Laplacian, which the cusps spoil.

```
* Integrated atomic properties
# Integrable properties 1 to 4
# Id   cp   ncp   Name  Z   mult     Volume            Pop             Lap          electrons
  1    1    1      H    1   --   1.14138218E+01  3.71605890E-01 -1.91746331E-01  3.69328468E-01
  2    2    2      H    1   --   1.29678495E+01  4.03256421E-01 -6.41228672E-03  4.00964220E-01
  3    3    3      H    1   --   1.03611063E+01  3.55553838E-01  4.22425201E-04  3.53329326E-01
  4    4    4      H    1   --   1.21613281E+01  4.00879346E-01 -3.19505714E-01  3.98524054E-01
  5    5    5      H    1   --   1.08969412E+01  3.75810979E-01  3.67965078E-03  3.73612794E-01
  6    6    6      H    1   --   1.20001415E+01  3.96754350E-01  2.94553694E-01  3.94401778E-01
  7    7    7      H    1   --   1.09758631E+01  3.64246249E-01 -1.28399086E-02  3.61987291E-01
  8    8    8      H    1   --   1.30912395E+01  4.01592869E-01 -1.11444167E-02  3.99297568E-01
  9    9    9      O    8   --   8.82685207E+01  9.22855236E+00  3.09859109E+02  7.21911582E+00
  10   10   10     O    8   --   8.90170924E+01  9.14373131E+00  1.48100831E+01  7.12815783E+00
  11   11   11     O    8   --   8.83579605E+01  9.22257026E+00 -1.22093400E+01  7.21876940E+00
  12   12   12     O    8   --   8.89850192E+01  9.11199524E+00 -5.22812629E-01  7.12941011E+00
  13   13   13     O    8   --   1.16524153E+02  9.29804170E+00  1.55089720E+00  7.31077323E+00
  14   14   14     O    8   --   1.03988216E+02  9.20976836E+00 -3.00330941E+00  7.22222006E+00
  15   15   15     O    8   --   1.19237602E+02  9.28437167E+00 -2.23481659E+00  7.31300581E+00
  16   16   16     O    8   --   1.11259352E+02  9.26455694E+00 -1.69283642E+00  7.21233188E+00
  17   17   17     O    8   --   9.39726795E+01  9.25413736E+00  3.56751071E+00  7.22040677E+00
  18   18   18     O    8   --   9.40357330E+01  9.08685979E+00  6.76826508E+00  7.11879261E+00
  19   19   19     O    8   --   9.37283285E+01  9.19847217E+00  6.54766398E+00  7.22087750E+00
  20   20   20     O    8   --   9.42467303E+01  9.12306918E+00 -7.09672867E-01  7.11791893E+00
  21   21   21     O    8   --   1.19613915E+02  9.30500068E+00 -6.50473792E-01  7.31502525E+00
  22   22   22     O    8   --   1.13241245E+02  9.17526425E+00  1.03458647E+01  7.21939467E+00
  23   23   23     O    8   --   1.17398306E+02  9.28459330E+00 -7.44336431E+00  7.31327138E+00
  24   24   24     O    8   --   1.05702590E+02  9.33734277E+00 -3.96176438E+00  7.20559043E+00
  25   25   25     K    19  --   1.31514864E+02  1.77424018E+01  2.51729166E+00  8.14815511E+00
  26   26   26     K    19  --   1.35555706E+02  1.77596874E+01  4.71785038E+00  8.13870055E+00
  27   27   27     K    19  --   1.35868258E+02  1.80115083E+01  6.75608681E+00  8.13918652E+00
  28   28   28     K    19  --   1.31472154E+02  1.74667319E+01 -3.79556234E-01  8.14899939E+00
  29   29   29     Au   79  --   1.81411571E+02  7.60787103E+01  3.83676269E+00  1.87317590E+01
  30   30   30     Au   79  --   1.84307090E+02  7.65953892E+01 -4.78519646E+00  1.87226059E+01
  31   31   31     Au   79  --   1.84048327E+02  7.49667345E+01 -4.35212735E+00  1.87249040E+01
  32   32   32     Au   79  --   1.81200940E+02  7.92997315E+01  7.18428955E+01  1.87312805E+01
  33   33   33     Pb   82  --   1.57252519E+02  7.45588203E+01 -8.09271632E+00  1.47427822E+01
  34   34   34     Pb   82  --   1.67097343E+02  7.82993679E+01  1.39751351E+01  1.47445472E+01
  35   35   35     Pb   82  --   1.60070197E+02  7.70361004E+01 -4.18853818E+00  1.47496458E+01
  36   36   36     Pb   82  --   1.63881717E+02  7.47701088E+01  3.76997939E+00  1.47516629E+01
  37   37   37     Pb   82  --   1.60605274E+02  7.52335978E+01 -1.58833636E+00  1.47496651E+01
  38   38   38     Pb   82  --   1.64525622E+02  7.85378200E+01 -1.73265298E+00  1.47506874E+01
  39   39   39     Pb   82  --   1.57944362E+02  1.85636561E+02 -4.18471686E+02  1.47428567E+01
  40   40   40     Pb   82  --   1.68865687E+02  8.34227102E+01  1.53967970E+01  1.47460560E+01
------------------------------------------------------------------------------------------------
  Sum                            4.29706736E+03  1.25601401E+03 -4.97415442E-11  3.44000001E+02
```

critic2 took 8.7 s, reading the grids included, with 16 threads (AMD EPYC).

The basins hold 344.000 of the cell's 344 valence electrons, and fill 636.76 of its 636.76 Å³. An atom's charge is the valence count that the calculation gives it, less the electrons N in its basin. Its radius is that of a sphere of the basin's volume.

| Site | Atoms | Fractional position | Valence | N | Charge (e) | Volume (Å³) | Radius (Å) |
| --- | --- | --- | --- | --- | --- | --- | --- |
| K1 | 1 | 0.254 0.817 0.821 | 9 | 8.148 | +0.852 | 19.49 | 1.67 |
| K2 | 1 | 0.731 0.732 0.533 | 9 | 8.139 | +0.861 | 20.09 | 1.69 |
| K3 | 1 | 0.304 0.719 0.275 | 9 | 8.139 | +0.861 | 20.13 | 1.69 |
| K4 | 1 | 0.771 0.637 0.983 | 9 | 8.149 | +0.851 | 19.48 | 1.67 |
| H1 | 1 | 0.006 0.707 0.842 | 1 | 0.369 | +0.631 | 1.69 | 0.74 |
| H2 | 1 | 0.539 0.648 0.677 | 1 | 0.401 | +0.599 | 1.92 | 0.77 |
| H3 | 1 | 0.052 0.731 0.594 | 1 | 0.353 | +0.647 | 1.54 | 0.72 |
| H4 | 1 | 0.274 0.796 0.536 | 1 | 0.399 | +0.601 | 1.80 | 0.75 |
| H5 | 1 | 0.997 0.716 0.354 | 1 | 0.374 | +0.626 | 1.61 | 0.73 |
| H6 | 1 | 0.757 0.658 0.265 | 1 | 0.394 | +0.606 | 1.78 | 0.75 |
| H7 | 1 | 0.005 0.747 0.103 | 1 | 0.362 | +0.638 | 1.63 | 0.73 |
| H8 | 1 | 0.487 0.808 0.125 | 1 | 0.399 | +0.601 | 1.94 | 0.77 |
| Pb1 | 1 | 0.807 0.315 0.759 | 16 | 14.743 | +1.257 | 23.30 | 1.77 |
| Pb2 | 1 | 0.574 0.037 0.800 | 16 | 14.745 | +1.255 | 24.76 | 1.81 |
| Pb3 | 1 | 0.236 0.114 0.526 | 16 | 14.750 | +1.250 | 23.72 | 1.78 |
| Pb4 | 1 | 0.445 0.378 0.538 | 16 | 14.752 | +1.248 | 24.28 | 1.80 |
| Pb5 | 1 | 0.794 0.340 0.273 | 16 | 14.750 | +1.250 | 23.80 | 1.78 |
| Pb6 | 1 | 0.585 0.073 0.262 | 16 | 14.751 | +1.249 | 24.38 | 1.80 |
| Pb7 | 1 | 0.219 0.140 0.041 | 16 | 14.743 | +1.257 | 23.40 | 1.77 |
| Pb8 | 1 | 0.453 0.416 0.001 | 16 | 14.746 | +1.254 | 25.02 | 1.81 |
| Au1 | 1 | 0.140 0.402 0.770 | 19 | 18.732 | +0.268 | 26.88 | 1.86 |
| Au2 | 1 | 0.895 0.039 0.515 | 19 | 18.723 | +0.277 | 27.31 | 1.87 |
| Au3 | 1 | 0.137 0.415 0.279 | 19 | 18.725 | +0.275 | 27.27 | 1.87 |
| Au4 | 1 | 0.884 0.052 0.021 | 19 | 18.731 | +0.269 | 26.85 | 1.86 |
| O1 | 1 | 0.474 0.157 0.030 | 6 | 7.219 | -1.219 | 13.08 | 1.46 |
| O2 | 1 | 0.277 0.138 0.785 | 6 | 7.128 | -1.128 | 13.19 | 1.47 |
| O3 | 1 | 0.553 0.296 0.773 | 6 | 7.219 | -1.219 | 13.09 | 1.46 |
| O4 | 1 | 0.750 0.316 0.019 | 6 | 7.129 | -1.129 | 13.19 | 1.47 |
| O5 | 1 | 0.621 0.602 0.758 | 6 | 7.311 | -1.311 | 17.27 | 1.60 |
| O6 | 1 | 0.063 0.782 0.504 | 6 | 7.222 | -1.222 | 15.41 | 1.54 |
| O7 | 1 | 0.375 0.817 0.544 | 6 | 7.313 | -1.313 | 17.67 | 1.62 |
| O8 | 1 | 0.999 0.663 0.751 | 6 | 7.212 | -1.212 | 16.49 | 1.58 |
| O9 | 1 | 0.501 0.104 0.541 | 6 | 7.220 | -1.220 | 13.93 | 1.49 |
| O10 | 1 | 0.294 0.153 0.283 | 6 | 7.119 | -1.119 | 13.93 | 1.49 |
| O11 | 1 | 0.529 0.348 0.262 | 6 | 7.221 | -1.221 | 13.89 | 1.49 |
| O12 | 1 | 0.736 0.299 0.521 | 6 | 7.118 | -1.118 | 13.97 | 1.49 |
| O13 | 1 | 0.656 0.636 0.258 | 6 | 7.315 | -1.315 | 17.72 | 1.62 |
| O14 | 1 | 0.018 0.791 0.011 | 6 | 7.219 | -1.219 | 16.78 | 1.59 |
| O15 | 1 | 0.402 0.852 0.046 | 6 | 7.313 | -1.313 | 17.40 | 1.61 |
| O16 | 1 | 0.969 0.672 0.270 | 6 | 7.206 | -1.206 | 15.66 | 1.55 |

For an error bar the charges were found again in r²SCAN with lighter settings: 500 eV, a 2×2×2 mesh, a grid of 108×108×120 points and no rVV10.

```
* Integrated atomic properties
# Integrable properties 1 to 4
# Id   cp   ncp   Name  Z   mult     Volume            Pop             Lap          electrons
  1    1    1      H    1   --   1.08514210E+01  3.53969483E-01 -7.57853575E-01  3.51684036E-01
  2    2    2      H    1   --   1.20437198E+01  3.72559611E-01  3.42953668E-02  3.69958784E-01
  3    3    3      H    1   --   9.77920822E+00  3.36726000E-01  9.30917138E-03  3.34527796E-01
  4    4    4      H    1   --   1.16611360E+01  3.81681807E-01  4.69968236E-01  3.79014323E-01
  5    5    5      H    1   --   1.04498884E+01  3.61603469E-01 -2.94742212E-03  3.59418165E-01
  6    6    6      H    1   --   1.16019364E+01  3.80604099E-01  3.67851748E-01  3.77957308E-01
  7    7    7      H    1   --   1.05242525E+01  3.50726161E-01 -2.60365089E-03  3.48446104E-01
  8    8    8      H    1   --   1.27717878E+01  3.92793510E-01 -2.98045744E-02  3.90108812E-01
  9    9    9      O    8   --   8.82246212E+01  9.19719373E+00 -2.06028380E+01  7.22081030E+00
  10   10   10     O    8   --   8.90437067E+01  9.21896092E+00  1.04058826E+02  7.13011433E+00
  11   11   11     O    8   --   8.83212275E+01  9.26726285E+00  4.77240149E+02  7.22006220E+00
  12   12   12     O    8   --   8.89980418E+01  9.16447278E+00  9.21164368E+00  7.13104917E+00
  13   13   13     O    8   --   1.17389595E+02  9.63210081E+00 -5.37915375E+02  7.34233640E+00
  14   14   14     O    8   --   1.04577120E+02  9.16797415E+00 -4.47845395E+00  7.24262627E+00
  15   15   15     O    8   --   1.19820389E+02  9.28786744E+00  9.48926553E+00  7.33424069E+00
  16   16   16     O    8   --   1.11875100E+02  9.21726760E+00 -1.97431968E+01  7.23180479E+00
  17   17   17     O    8   --   9.39829857E+01  9.35526045E+00 -4.60409774E+01  7.22216870E+00
  18   18   18     O    8   --   9.40353500E+01  9.11212815E+00  1.30604370E+00  7.12086781E+00
  19   19   19     O    8   --   9.37284390E+01  9.16700543E+00 -1.49569589E+01  7.22250566E+00
  20   20   20     O    8   --   9.42214672E+01  9.04277090E+00  3.24562502E+00  7.11947534E+00
  21   21   21     O    8   --   1.20064262E+02  9.35824263E+00  2.48701211E+00  7.33319724E+00
  22   22   22     O    8   --   1.13767116E+02  9.18777737E+00  5.12577520E+00  7.23459402E+00
  23   23   23     O    8   --   1.17677814E+02  9.25778716E+00 -3.34701990E+01  7.32296798E+00
  24   24   24     O    8   --   1.06152614E+02  9.14136444E+00  1.59117966E+00  7.22146940E+00
  25   25   25     K    19  --   1.31493576E+02  1.72226543E+01  3.78598838E+01  8.14636298E+00
  26   26   26     K    19  --   1.35638781E+02  2.46714431E+01 -3.05684142E+00  8.13676668E+00
  27   27   27     K    19  --   1.35916535E+02  1.78007726E+01 -2.45387940E+00  8.13724543E+00
  28   28   28     K    19  --   1.31541429E+02  1.91923551E+01 -4.73090171E+00  8.14733076E+00
  29   29   29     Au   79  --   1.81202707E+02  7.17425084E+01  1.05468408E+01  1.87294168E+01
  30   30   30     Au   79  --   1.84349348E+02  7.70143957E+01 -5.23309470E+00  1.87209201E+01
  31   31   31     Au   79  --   1.84048370E+02  7.20049406E+01 -3.18567516E+00  1.87230196E+01
  32   32   32     Au   79  --   1.81013294E+02  7.16416282E+01  4.36681839E+01  1.87288807E+01
  33   33   33     Pb   82  --   1.57278149E+02  1.00211510E+02  3.55477455E+01  1.47417167E+01
  34   34   34     Pb   82  --   1.67168887E+02  7.14770790E+02 -9.48878540E+01  1.47437544E+01
  35   35   35     Pb   82  --   1.59963767E+02  7.50407997E+01 -2.48746459E+00  1.47477032E+01
  36   36   36     Pb   82  --   1.63926080E+02  7.62448925E+01 -2.47425127E+00  1.47510228E+01
  37   37   37     Pb   82  --   1.60496131E+02  7.42733893E+01  7.80513319E+00  1.47479277E+01
  38   38   38     Pb   82  --   1.64543401E+02  7.56018901E+01 -8.03003423E+00  1.47497101E+01
  39   39   39     Pb   82  --   1.57926714E+02  8.91553599E+01  2.51987535E+01  1.47413751E+01
  40   40   40     Pb   82  --   1.68996998E+02  1.26892835E+02  2.92777199E+01  1.47454419E+01
------------------------------------------------------------------------------------------------
  Sum                            4.29706736E+03  1.85418827E+03 -8.67714789E-11  3.44000001E+02
```

critic2 took 5.1 s, reading the grids included, with 16 threads (AMD EPYC).

Then they were found with those settings in the hybrid HSE06.

```
       N       E                     dE             d eps       ncg     rms          rms(c)
DAV:   1    -0.236965098443E+03   -0.23697E+03   -0.20968E+01  4952   0.485E+01    0.905E+00
DAV:   2    -0.236851812025E+03    0.11329E+00   -0.13708E+00  5392   0.917E+00    0.789E+00
DAV:   3    -0.236667409323E+03    0.18440E+00   -0.29879E-01  4700   0.561E+00    0.589E+00
DAV:   4    -0.236603983798E+03    0.63426E-01   -0.12077E-01  4820   0.333E+00    0.449E+00
DAV:   5    -0.236581212551E+03    0.22771E-01   -0.33189E-02  3148   0.184E+00    0.344E+00
DAV:   6    -0.236572772191E+03    0.84404E-02   -0.14352E-02  3380   0.106E+00    0.264E+00
DAV:   7    -0.236569832754E+03    0.29394E-02   -0.67470E-03  2856   0.653E-01    0.194E+00
DAV:   8    -0.236568665113E+03    0.11676E-02   -0.24911E-03  2412   0.433E-01    0.147E+00
DAV:   9    -0.236568168343E+03    0.49677E-03   -0.10626E-03  1860   0.312E-01    0.110E+00
DAV:  10    -0.236567942866E+03    0.22548E-03   -0.73543E-04  1768   0.241E-01    0.853E-01
DAV:  11    -0.236567882239E+03    0.60627E-04   -0.81154E-04  1752   0.187E-01    0.644E-01
DAV:  12    -0.236567865030E+03    0.17209E-04   -0.41301E-04  1704   0.188E-01    0.496E-01
DAV:  13    -0.236567862666E+03    0.23636E-05   -0.32079E-04  1692   0.153E-01    0.377E-01
DAV:  14    -0.236567874881E+03   -0.12215E-04   -0.27195E-04  1692   0.135E-01
   1 F= -.23656787E+03 E0= -.23656787E+03  d E =-.553935-133
```

```
* Integrated atomic properties
# Integrable properties 1 to 4
# Id   cp   ncp   Name  Z   mult     Volume            Pop             Lap          electrons
  1    1    1      H    1   --   1.06506288E+01  3.50354276E-01 -8.18609873E-01  3.48027526E-01
  2    2    2      H    1   --   1.18342757E+01  3.68107962E-01  3.10786086E-02  3.65806909E-01
  3    3    3      H    1   --   9.57788666E+00  3.32406947E-01  1.04057833E-02  3.30148941E-01
  4    4    4      H    1   --   1.14548343E+01  3.77496553E-01  4.45413709E-01  3.75130030E-01
  5    5    5      H    1   --   1.02372803E+01  3.57249673E-01  4.04123387E-04  3.55007134E-01
  6    6    6      H    1   --   1.14159955E+01  3.77000844E-01  3.37239554E-01  3.74592266E-01
  7    7    7      H    1   --   1.03233611E+01  3.46887497E-01 -3.03185738E-03  3.44579718E-01
  8    8    8      H    1   --   1.25566881E+01  3.88221886E-01 -4.77962631E-02  3.85887122E-01
  9    9    9      O    8   --   8.96579044E+01  9.22837028E+00 -6.04286627E+00  7.25264892E+00
  10   10   10     O    8   --   9.02620110E+01  9.25101314E+00  8.86636715E+01  7.16214768E+00
  11   11   11     O    8   --   8.97536299E+01  9.29941042E+00  5.87214695E+02  7.25228864E+00
  12   12   12     O    8   --   9.02221938E+01  9.19645389E+00  8.34756785E+00  7.16310018E+00
  13   13   13     O    8   --   1.18028699E+02  9.65177110E+00 -4.77487422E+02  7.36044753E+00
  14   14   14     O    8   --   1.05195770E+02  9.18842758E+00 -4.61402506E+00  7.26275353E+00
  15   15   15     O    8   --   1.20561379E+02  9.30788107E+00  1.02711503E+01  7.35266882E+00
  16   16   16     O    8   --   1.12439755E+02  9.23618665E+00 -2.23799536E+01  7.25007744E+00
  17   17   17     O    8   --   9.54710236E+01  9.39021773E+00 -2.98601979E+01  7.25693299E+00
  18   18   18     O    8   --   9.54421064E+01  9.14225011E+00  1.17773488E+00  7.15193405E+00
  19   19   19     O    8   --   9.52185004E+01  9.20225732E+00 -1.48609251E+01  7.25744831E+00
  20   20   20     O    8   --   9.56368644E+01  9.07372127E+00  2.88953869E+00  7.15078478E+00
  21   21   21     O    8   --   1.20807168E+02  9.37782576E+00  3.16013743E+00  7.35150215E+00
  22   22   22     O    8   --   1.14323731E+02  9.20703985E+00  5.27810559E+00  7.25319275E+00
  23   23   23     O    8   --   1.18309220E+02  9.27762700E+00 -2.95208658E+01  7.34094865E+00
  24   24   24     O    8   --   1.06777729E+02  9.16165702E+00  1.55643130E+00  7.24133321E+00
  25   25   25     K    19  --   1.31801657E+02  1.72196308E+01  4.92810156E+01  8.14369286E+00
  26   26   26     K    19  --   1.36041380E+02  2.46689256E+01 -6.59946212E-01  8.13416805E+00
  27   27   27     K    19  --   1.36333871E+02  1.77976965E+01 -2.33514894E+00  8.13471220E+00
  28   28   28     K    19  --   1.31836011E+02  1.91895095E+01 -5.31818226E+00  8.14464410E+00
  29   29   29     Au   79  --   1.80882231E+02  7.17270346E+01  2.25004744E+00  1.87161429E+01
  30   30   30     Au   79  --   1.83872410E+02  7.69973658E+01 -1.03611210E+01  1.87062084E+01
  31   31   31     Au   79  --   1.83559764E+02  7.19879013E+01 -3.81988138E+00  1.87081275E+01
  32   32   32     Au   79  --   1.80666592E+02  7.16259788E+01  4.26838680E+01  1.87154022E+01
  33   33   33     Pb   82  --   1.55454299E+02  1.00172773E+02  4.32156350E+01  1.47037440E+01
  34   34   34     Pb   82  --   1.65406159E+02  7.14728447E+02 -2.72072904E+02  1.47039467E+01
  35   35   35     Pb   82  --   1.58056490E+02  7.50029515E+01 -1.98146697E+00  1.47092060E+01
  36   36   36     Pb   82  --   1.62197297E+02  7.62058965E+01 -2.61796820E+00  1.47113333E+01
  37   37   37     Pb   82  --   1.58594792E+02  7.42356592E+01  7.73260877E+00  1.47094935E+01
  38   38   38     Pb   82  --   1.62810779E+02  7.55632911E+01 -3.39813903E+00  1.47101286E+01
  39   39   39     Pb   82  --   1.56135564E+02  8.91178357E+01  2.26572087E+01  1.47039215E+01
  40   40   40     Pb   82  --   1.67259434E+02  1.26852421E+02  1.09964937E+01  1.47057396E+01
------------------------------------------------------------------------------------------------
  Sum                            4.29706736E+03  1.85418315E+03 -2.34781083E-11  3.44000001E+02
```

The error bar is the root of the sum of the squares of the two changes in each element's mean. It covers the settings and the choice between these two functionals, and not the choice of how to divide space.

| Element | First run (e) | Lighter settings (e) | HSE06 (e) | ± |
| --- | --- | --- | --- | --- |
| K | +0.856 | +0.858 | +0.861 | 0.003 |
| H | +0.619 | +0.636 | +0.640 | 0.018 |
| Pb | +1.253 | +1.254 | +1.293 | 0.039 |
| Au | +0.272 | +0.274 | +0.289 | 0.014 |
| O | -1.218 | -1.228 | -1.254 | 0.028 |

Hirshfeld's rule divides space otherwise. It shares the density at each point among the atoms in proportion to their free, neutral densities, and usually gives smaller charges. Here it was applied to the smooth valence density of the first run.

```
* Integrated atomic properties
# Integrable properties 1 to 4
# Id   cp   ncp   Name  Z   mult     Volume            Pop             Lap          electrons
  1    1    1      H    1   --   3.59255944E+01  9.38284076E-01  1.79242528E+00  9.34103475E-01
  2    2    2      H    1   --   3.44809905E+01  9.40916844E-01  1.72086902E+00  9.36458674E-01
  3    3    3      H    1   --   3.50843493E+01  9.34007362E-01  1.79689128E+00  9.29887206E-01
  4    4    4      H    1   --   3.35151562E+01  9.48879477E-01  1.70676175E+00  9.44288876E-01
  5    5    5      H    1   --   3.48884656E+01  9.40683174E-01  1.81745574E+00  9.36517507E-01
  6    6    6      H    1   --   3.39210416E+01  9.47971957E-01  1.71613083E+00  9.43412885E-01
  7    7    7      H    1   --   3.68254019E+01  9.38220069E-01  1.78273034E+00  9.34094295E-01
  8    8    8      H    1   --   3.45659874E+01  9.40012358E-01  1.71347393E+00  9.35533275E-01
  9    9    9      O    8   --   5.58689785E+01  8.38538918E+00 -2.35690452E+00  6.36955524E+00
  10   10   10     O    8   --   5.81804170E+01  8.37947280E+00 -2.11995122E+00  6.35944359E+00
  11   11   11     O    8   --   5.59520518E+01  8.38002434E+00 -2.35126611E+00  6.36985277E+00
  12   12   12     O    8   --   5.81363179E+01  8.34639430E+00 -2.11877281E+00  6.35935013E+00
  13   13   13     O    8   --   6.89379793E+01  8.36933338E+00 -2.77325406E+00  6.38145207E+00
  14   14   14     O    8   --   6.29929046E+01  8.27474555E+00 -2.80394986E+00  6.28755907E+00
  15   15   15     O    8   --   6.86313244E+01  8.32896913E+00 -2.85557456E+00  6.35739982E+00
  16   16   16     O    8   --   6.73430597E+01  8.36127299E+00 -2.70583897E+00  6.30933128E+00
  17   17   17     O    8   --   6.00670119E+01  8.43654790E+00 -2.25310708E+00  6.39772725E+00
  18   18   18     O    8   --   5.82307049E+01  8.31687158E+00 -2.13414037E+00  6.34355266E+00
  19   19   19     O    8   --   5.99892117E+01  8.38165583E+00 -2.24828179E+00  6.39906318E+00
  20   20   20     O    8   --   5.82897047E+01  8.35345342E+00 -2.13190783E+00  6.34303450E+00
  21   21   21     O    8   --   6.88015560E+01  8.35001081E+00 -2.85232658E+00  6.35982925E+00
  22   22   22     O    8   --   6.78803002E+01  8.27476540E+00 -2.65694155E+00  6.31909178E+00
  23   23   23     O    8   --   6.92067394E+01  8.35347427E+00 -2.77720374E+00  6.38154801E+00
  24   24   24     O    8   --   6.37039409E+01  8.41706263E+00 -2.81708758E+00  6.28568129E+00
  25   25   25     K    19  --   1.80474982E+02  1.83395270E+01  1.67739566E+00  8.73598140E+00
  26   26   26     K    19  --   1.88135848E+02  1.83531945E+01  1.69031463E+00  8.72383707E+00
  27   27   27     K    19  --   1.88729464E+02  1.86030248E+01  1.67154446E+00  8.72235064E+00
  28   28   28     K    19  --   1.79478412E+02  1.80603273E+01  1.66938864E+00  8.73330978E+00
  29   29   29     Au   79  --   1.62926744E+02  7.61061304E+01 -1.88733020E-01  1.87641640E+01
  30   30   30     Au   79  --   1.64593234E+02  7.66314914E+01 -1.67213028E-01  1.87637385E+01
  31   31   31     Au   79  --   1.64221485E+02  7.50028663E+01 -1.65425893E-01  1.87660754E+01
  32   32   32     Au   79  --   1.62710836E+02  7.93285135E+01 -1.84882938E-01  1.87650203E+01
  33   33   33     Pb   82  --   2.01339938E+02  7.54360091E+01  2.53572527E+00  1.56296422E+01
  34   34   34     Pb   82  --   2.02862686E+02  7.91416508E+01  2.47435864E+00  1.55969527E+01
  35   35   35     Pb   82  --   2.06242008E+02  7.79028621E+01  2.48136737E+00  1.56256018E+01
  36   36   36     Pb   82  --   1.99811999E+02  7.56137610E+01  2.44603330E+00  1.56036755E+01
  37   37   37     Pb   82  --   2.06774084E+02  7.61001956E+01  2.47706162E+00  1.56254569E+01
  38   38   38     Pb   82  --   2.00632196E+02  7.93803467E+01  2.43299802E+00  1.56014912E+01
  39   39   39     Pb   82  --   2.02141819E+02  1.86513367E+02  2.60109626E+00  1.56292873E+01
  40   40   40     Pb   82  --   2.04572439E+02  8.42623217E+01  2.45874144E+00  1.55956488E+01
------------------------------------------------------------------------------------------------
  Sum                            4.29706736E+03  1.25601401E+03  6.14437390E-11  3.44000001E+02
```

critic2 took 25.3 s, reading the grids included, with 16 threads (AMD EPYC).

| Element | Valence | Mean N | Hirshfeld charge (e) | Bader charge (e) |
| --- | --- | --- | --- | --- |
| K | 9 | 8.729 | +0.271 | +0.856 |
| H | 1 | 0.937 | +0.063 | +0.619 |
| Pb | 16 | 15.613 | +0.387 | +1.253 |
| Au | 19 | 18.765 | +0.235 | +0.272 |
| O | 6 | 6.351 | -0.351 | -1.218 |

The nominal charges are oxidation states that were assumed with the composition, and not calculated, so they need not be this structure's. Against them the mean Bader charges are K +0.86 for +1 (86%), H +0.62 for +1 (62%), Pb +1.25 for +2 (63%), Au +0.27 for +1 (27%) and O -1.22 for -2 (61%).

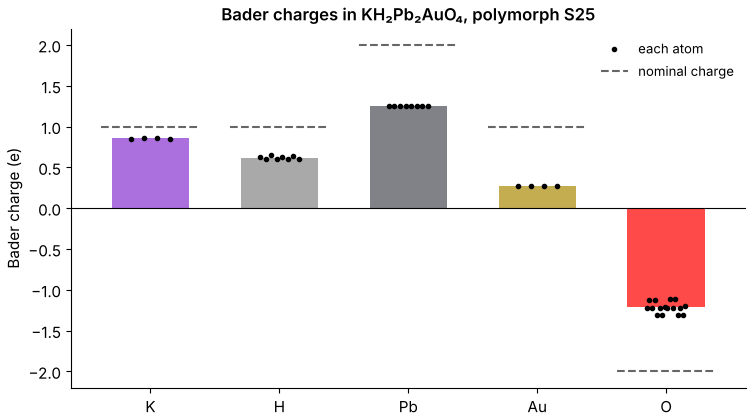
The Bader charge of each atom (dots) and each element's mean (bars), with the assumed nominal charges (dashed).

Neighbours are pairs with no third atom in the sphere that they span, and within 1.2 times either atom's nearest distance, with each distance scaled by the two covalent radii. A contact with under a fifth of the density of the densest one between the same elements is left out, as is one whose line dips twice. Along each pair's straight line the density of all electrons was interpolated, and its least value found. That lies close to the bond critical point of an unbent bond. It is low where closed shells touch, and higher where electrons are shared. Its place divides the distance into two radii.

| Pair | Distance (Å) | In the cell | Least density (e/Å³) | First radius (Å) | Second radius (Å) |
| --- | --- | --- | --- | --- | --- |
| H8–O15 | 0.975 | 1 | 2.381 | 0.20 | 0.78 |
| H2–O5 | 0.977 | 1 | 2.370 | 0.20 | 0.78 |
| H6–O13 | 0.977 | 1 | 2.377 | 0.20 | 0.78 |
| H4–O7 | 0.978 | 1 | 2.373 | 0.20 | 0.78 |
| H1–O8 | 0.981 | 1 | 2.339 | 0.19 | 0.79 |
| H7–O14 | 0.984 | 1 | 2.312 | 0.19 | 0.80 |
| H5–O16 | 0.987 | 1 | 2.296 | 0.19 | 0.80 |
| H3–O6 | 0.988 | 1 | 2.284 | 0.19 | 0.80 |
| Au3–O16 | 2.017 | 1 | 0.845 | 1.07 | 0.95 |
| Au1–O8 | 2.019 | 1 | 0.841 | 1.07 | 0.95 |
| Au4–O14 | 2.019 | 1 | 0.844 | 1.07 | 0.95 |
| Au2–O6 | 2.021 | 1 | 0.837 | 1.07 | 0.95 |
| Au2–O12 | 2.035 | 1 | 0.814 | 1.08 | 0.96 |
| Au3–O10 | 2.036 | 1 | 0.811 | 1.08 | 0.96 |
| Au1–O2 | 2.039 | 1 | 0.808 | 1.08 | 0.96 |
| Au4–O4 | 2.043 | 1 | 0.800 | 1.08 | 0.96 |
| Pb2–O3 | 2.217 | 1 | 0.560 | 1.18 | 1.04 |
| Pb8–O1 | 2.219 | 1 | 0.558 | 1.18 | 1.04 |
| Pb4–O9 | 2.233 | 1 | 0.546 | 1.18 | 1.05 |
| Pb6–O11 | 2.237 | 1 | 0.541 | 1.19 | 1.05 |
| Pb3–O9 | 2.245 | 1 | 0.535 | 1.19 | 1.06 |
| Pb5–O11 | 2.245 | 1 | 0.535 | 1.19 | 1.06 |
| Pb1–O5 | 2.252 | 1 | 0.519 | 1.19 | 1.06 |
| Pb7–O15 | 2.253 | 1 | 0.519 | 1.19 | 1.06 |
| Pb4–O12 | 2.261 | 1 | 0.511 | 1.20 | 1.06 |
| Pb6–O10 | 2.264 | 1 | 0.508 | 1.20 | 1.06 |
| Pb2–O2 | 2.268 | 1 | 0.507 | 1.20 | 1.07 |
| Pb8–O4 | 2.268 | 1 | 0.507 | 1.20 | 1.07 |
| Pb7–O1 | 2.275 | 1 | 0.493 | 1.21 | 1.07 |
| Pb1–O3 | 2.276 | 1 | 0.492 | 1.21 | 1.07 |
| Pb3–O7 | 2.292 | 1 | 0.479 | 1.21 | 1.08 |
| Pb5–O13 | 2.294 | 1 | 0.476 | 1.22 | 1.08 |
| Pb6–O1 | 2.362 | 1 | 0.406 | 1.25 | 1.11 |
| Pb4–O3 | 2.379 | 1 | 0.391 | 1.26 | 1.12 |
| Pb1–O12 | 2.387 | 1 | 0.385 | 1.27 | 1.12 |
| Pb7–O10 | 2.415 | 1 | 0.361 | 1.28 | 1.14 |
| Pb3–O10 | 2.438 | 1 | 0.341 | 1.29 | 1.15 |
| Pb8–O3 | 2.438 | 1 | 0.342 | 1.29 | 1.15 |
| Pb2–O1 | 2.454 | 1 | 0.330 | 1.30 | 1.15 |
| Pb5–O12 | 2.474 | 1 | 0.315 | 1.31 | 1.16 |
| Pb5–O4 | 2.488 | 1 | 0.310 | 1.32 | 1.17 |
| Pb7–O2 | 2.505 | 1 | 0.301 | 1.33 | 1.18 |
| Pb2–O9 | 2.524 | 1 | 0.291 | 1.34 | 1.19 |
| Pb3–O2 | 2.533 | 1 | 0.283 | 1.34 | 1.19 |
| Pb1–O4 | 2.541 | 1 | 0.279 | 1.35 | 1.19 |
| Pb8–O11 | 2.555 | 1 | 0.273 | 1.35 | 1.20 |
| Pb1–Au4 | 3.189 | 1 | 0.153 | 1.56 | 1.63 |
| Pb3–Au2 | 3.313 | 1 | 0.140 | 1.66 | 1.66 |
| Pb1–Au1 | 3.316 | 1 | 0.139 | 1.66 | 1.66 |
| Pb5–Au3 | 3.328 | 1 | 0.137 | 1.66 | 1.66 |
| Pb7–Au4 | 3.347 | 1 | 0.132 | 1.67 | 1.67 |
| Pb4–Au1 | 3.387 | 1 | 0.109 | 1.66 | 1.73 |
| Pb6–Au4 | 3.411 | 1 | 0.104 | 1.67 | 1.74 |
| Pb6–Au2 | 3.473 | 1 | 0.097 | 1.74 | 1.74 |
| K1–O15 | 2.595 | 1 | 0.144 | 1.32 | 1.27 |
| K4–O5 | 2.604 | 1 | 0.142 | 1.33 | 1.28 |
| K3–O13 | 2.764 | 1 | 0.097 | 1.41 | 1.35 |
| K2–O7 | 2.780 | 1 | 0.093 | 1.42 | 1.36 |
| K4–O13 | 2.827 | 1 | 0.103 | 1.41 | 1.41 |
| K1–O14 | 2.828 | 1 | 0.088 | 1.44 | 1.39 |
| K1–O7 | 2.857 | 1 | 0.097 | 1.43 | 1.43 |
| K3–O11 | 2.894 | 1 | 0.083 | 1.45 | 1.45 |
| K2–O9 | 2.904 | 1 | 0.081 | 1.45 | 1.45 |
| K3–O6 | 2.909 | 1 | 0.075 | 1.48 | 1.43 |
| K2–O8 | 2.922 | 1 | 0.072 | 1.49 | 1.43 |
| K1–O2 | 2.942 | 1 | 0.073 | 1.47 | 1.47 |
| K4–O4 | 2.943 | 1 | 0.073 | 1.47 | 1.47 |
| K2–H2 | 2.516 | 1 | 0.086 | 1.46 | 1.06 |
| K3–H8 | 2.517 | 1 | 0.087 | 1.46 | 1.06 |
| K3–H4 | 2.599 | 1 | 0.070 | 1.51 | 1.09 |
| K4–H8 | 2.601 | 1 | 0.070 | 1.51 | 1.09 |
| K1–H2 | 2.607 | 1 | 0.071 | 1.51 | 1.09 |
| K2–H6 | 2.661 | 1 | 0.063 | 1.52 | 1.14 |
| K4–H6 | 2.712 | 1 | 0.073 | 1.52 | 1.19 |
| K4–H1 | 2.732 | 1 | 0.053 | 1.56 | 1.17 |
| K1–H4 | 2.744 | 1 | 0.069 | 1.51 | 1.23 |
| K1–H1 | 2.753 | 1 | 0.046 | 1.60 | 1.16 |
| K3–H5 | 2.766 | 1 | 0.049 | 1.58 | 1.19 |
| K2–H3 | 2.822 | 1 | 0.046 | 1.61 | 1.21 |
| K2–H5 | 2.829 | 1 | 0.044 | 1.61 | 1.22 |
| K1–Pb8 | 3.472 | 1 | 0.057 | 1.56 | 1.91 |
| K4–Pb2 | 3.474 | 1 | 0.057 | 1.56 | 1.91 |
| K2–Pb2 | 3.558 | 1 | 0.044 | 1.60 | 1.96 |
| K3–Pb4 | 3.565 | 1 | 0.045 | 1.60 | 1.96 |
| K3–Pb8 | 3.597 | 1 | 0.041 | 1.62 | 1.98 |
| K2–Pb6 | 3.616 | 1 | 0.042 | 1.63 | 1.99 |
| K4–Pb7 | 4.224 | 1 | 0.018 | 1.86 | 2.37 |
| K1–Pb1 | 4.225 | 1 | 0.018 | 1.86 | 2.37 |
| K4–Au1 | 3.548 | 1 | 0.048 | 1.60 | 1.95 |
| K3–Au3 | 3.613 | 1 | 0.042 | 1.63 | 1.99 |
| K2–Au2 | 3.615 | 1 | 0.041 | 1.63 | 1.99 |
| K1–Au2 | 3.944 | 1 | 0.024 | 1.77 | 2.17 |

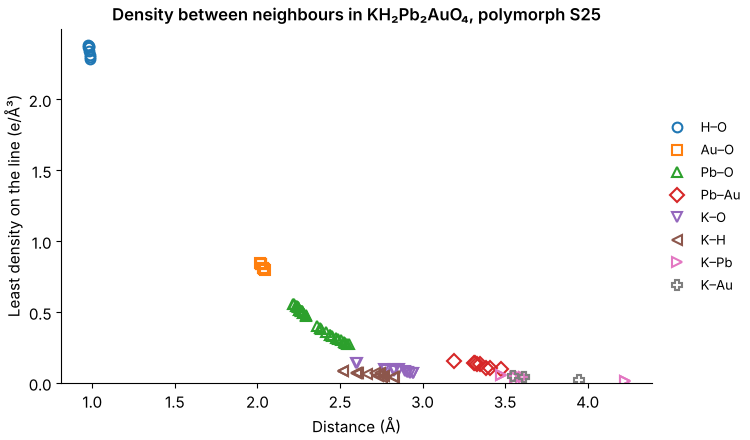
The least electron density on the straight line between each pair of neighbours, against their distance.

This is the density in e/Å³ along the densest contact of each pair of elements, against the share of the way from the first atom to the second.

| Share | H–O, 0.98 Å | Au–O, 2.02 Å | Pb–O, 2.22 Å | Pb–Au, 3.19 Å | K–O, 2.60 Å | K–H, 2.52 Å | K–Pb, 3.47 Å | K–Au, 3.55 Å |
| --- | --- | --- | --- | --- | --- | --- | --- | --- |
| 0.15 | 2.42 | 78.9 | 48.6 | 15.8 | 5.18 | 5.51 | 3.63 | 3.53 |
| 0.20 | 2.38 | 23.9 | 19.7 | 5.78 | 3.63 | 3.79 | 1.94 | 1.83 |
| 0.25 | 2.42 | 11.9 | 10 | 2.12 | 2.33 | 2.54 | 0.848 | 0.775 |
| 0.30 | 2.53 | 6.32 | 4.84 | 0.889 | 1.3 | 1.47 | 0.345 | 0.308 |
| 0.35 | 2.71 | 3.31 | 2.37 | 0.434 | 0.676 | 0.786 | 0.144 | 0.126 |
| 0.40 | 2.95 | 1.82 | 1.25 | 0.247 | 0.35 | 0.41 | 0.0732 | 0.0627 |
| 0.45 | 3.28 | 1.14 | 0.764 | 0.171 | 0.198 | 0.217 | 0.0573 | 0.0479 |
| 0.50 | 3.68 | 0.882 | 0.583 | 0.154 | 0.146 | 0.127 | 0.0709 | 0.0573 |
| 0.55 | 4.18 | 0.859 | 0.572 | 0.184 | 0.162 | 0.0917 | 0.111 | 0.0886 |
| 0.60 | 4.75 | 1.02 | 0.692 | 0.275 | 0.243 | 0.089 | 0.188 | 0.154 |
| 0.65 | 5.39 | 1.38 | 0.98 | 0.489 | 0.418 | 0.112 | 0.34 | 0.289 |
| 0.70 | 6.18 | 1.98 | 1.51 | 1.01 | 0.769 | 0.162 | 0.658 | 0.608 |
| 0.75 | 7.67 | 2.94 | 2.4 | 2.33 | 1.45 | 0.25 | 1.47 | 1.44 |
| 0.80 | 12.6 | 4.32 | 3.81 | 5.82 | 2.7 | 0.404 | 4 | 3.83 |
| 0.85 | 32.9 | 6.09 | 5.73 | 14.5 | 4.73 | 0.666 | 12.2 | 10.6 |

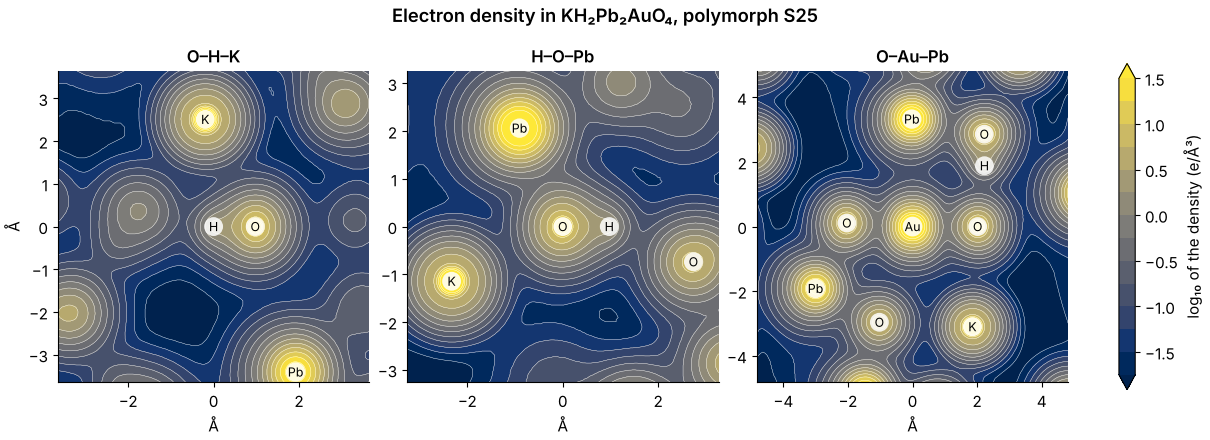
The density of all electrons in planes through O–H–K, H–O–Pb and O–Au–Pb, with contours a quarter of a decade apart. Atoms within 0.35 Å of a plane are labelled.

The electron localisation function, ELF, is near 1 where electrons pair, 0.5 in a uniform gas, and near 0 between closed shells. It was found from the smooth valence orbitals on a grid of 54×54×60 points, so it is only qualitative near a nucleus, and means nothing inside the cores. These are its values along the same lines.

| Share | H–O | Au–O | Pb–O | Pb–Au | K–O | K–H | K–Pb | K–Au |
| --- | --- | --- | --- | --- | --- | --- | --- | --- |
| 0.25 | 0.96 | 0.59 | 0.14 | 0.30 | 0.87 | 0.87 | 0.84 | 0.83 |
| 0.30 | 0.94 | 0.52 | 0.16 | 0.42 | 0.85 | 0.86 | 0.67 | 0.64 |
| 0.35 | 0.93 | 0.40 | 0.24 | 0.37 | 0.75 | 0.81 | 0.25 | 0.22 |
| 0.40 | 0.90 | 0.28 | 0.31 | 0.23 | 0.42 | 0.63 | 0.04 | 0.03 |
| 0.45 | 0.87 | 0.20 | 0.29 | 0.14 | 0.11 | 0.29 | 0.03 | 0.02 |
| 0.50 | 0.83 | 0.20 | 0.24 | 0.11 | 0.04 | 0.07 | 0.14 | 0.06 |
| 0.55 | 0.78 | 0.33 | 0.29 | 0.15 | 0.07 | 0.03 | 0.48 | 0.16 |
| 0.60 | 0.70 | 0.59 | 0.49 | 0.23 | 0.31 | 0.03 | 0.60 | 0.26 |
| 0.65 | 0.61 | 0.77 | 0.72 | 0.31 | 0.64 | 0.09 | 0.56 | 0.32 |
| 0.70 | 0.52 | 0.83 | 0.81 | 0.42 | 0.79 | 0.25 | 0.55 | 0.38 |
| 0.75 | 0.41 | 0.81 | 0.83 | 0.53 | 0.84 | 0.49 | 0.44 | 0.48 |

| Pair | Mean ELF where the density is least |
| --- | --- |
| H–O | 0.97 |
| Au–O | 0.26 |
| Pb–O | 0.20 |
| Pb–Au | 0.12 |
| K–O | 0.03 |
| K–H | 0.02 |
| K–Pb | 0.02 |
| K–Au | 0.02 |

Its maxima above 0.6 that lie over 0.45 Å from every nucleus mark bonding pairs, lone pairs, or the closed outer shell of an anion or a cation. One this close to a heavy atom can lie inside its core. In a void with almost no density the function is unreliable. Those over 0.5 Å beyond the nearest atom's covalent radius aren't listed. This is the highest beside each site.

| Nearest site | ELF | Fractional position | Distance (Å) | Next nearest | Its distance (Å) |
| --- | --- | --- | --- | --- | --- |
| O8 | 0.90 | 0.926 0.685 0.733 | 0.58 | H1 | 1.32 |
| O14 | 0.90 | 0.093 0.778 0.000 | 0.61 | H7 | 1.35 |
| O6 | 0.89 | 0.130 0.778 0.500 | 0.55 | H3 | 1.30 |
| O16 | 0.89 | 0.889 0.685 0.267 | 0.64 | H6 | 1.27 |
| O7 | 0.89 | 0.426 0.778 0.500 | 0.60 | H4 | 1.29 |
| O15 | 0.88 | 0.352 0.815 0.050 | 0.65 | H8 | 1.34 |
| O13 | 0.88 | 0.630 0.648 0.317 | 0.60 | H6 | 1.25 |
| O5 | 0.88 | 0.648 0.648 0.783 | 0.61 | H2 | 1.38 |
| K1 | 0.88 | 0.333 0.815 0.817 | 0.67 | H2 | 2.18 |
| K4 | 0.88 | 0.704 0.630 0.000 | 0.64 | H8 | 2.18 |
| K3 | 0.88 | 0.352 0.685 0.217 | 0.68 | H8 | 2.12 |
| K2 | 0.88 | 0.722 0.759 0.600 | 0.69 | H2 | 2.34 |
| O4 | 0.87 | 0.778 0.352 0.983 | 0.58 | Pb1 | 2.18 |
| O2 | 0.87 | 0.241 0.111 0.750 | 0.58 | Pb3 | 2.14 |
| O12 | 0.87 | 0.741 0.333 0.467 | 0.60 | Pb5 | 1.92 |
| O10 | 0.87 | 0.278 0.130 0.333 | 0.57 | Pb3 | 1.90 |
| O9 | 0.86 | 0.556 0.056 0.500 | 0.62 | Pb6 | 2.30 |
| O11 | 0.86 | 0.481 0.407 0.300 | 0.62 | Pb4 | 2.32 |
| O1 | 0.86 | 0.519 0.111 0.983 | 0.61 | Pb2 | 1.88 |
| O3 | 0.85 | 0.500 0.333 0.817 | 0.60 | Pb8 | 1.91 |
| Au1 | 0.65 | 0.074 0.444 0.767 | 0.51 | O8 | 1.72 |
| Au4 | 0.65 | 0.833 0.093 0.050 | 0.50 | O4 | 1.76 |
| Au2 | 0.65 | 0.833 0.074 0.533 | 0.51 | O12 | 1.74 |
| Au3 | 0.65 | 0.130 0.370 0.250 | 0.52 | O10 | 1.76 |
| Pb2 | 0.64 | 0.685 0.852 0.817 | 1.44 | K4 | 2.25 |
| Pb8 | 0.63 | 0.370 0.593 0.050 | 1.46 | K3 | 2.41 |
| Pb4 | 0.61 | 0.352 0.556 0.567 | 1.41 | H4 | 1.90 |
| Pb6 | 0.60 | 0.685 0.907 0.333 | 1.43 | H6 | 2.11 |

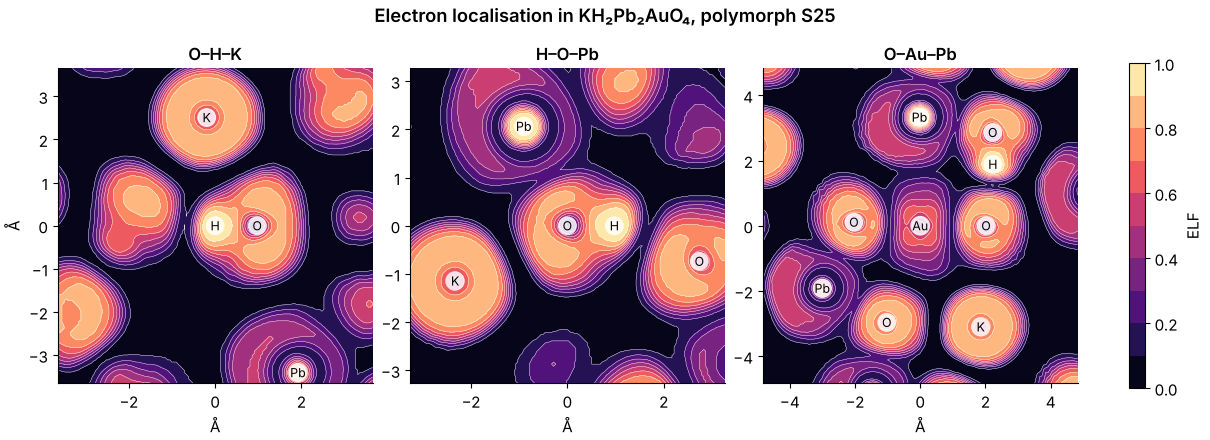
The electron localisation function of the valence electrons in planes through O–H–K, H–O–Pb and O–Au–Pb. Atoms within 0.35 Å of a plane are labelled, and values inside their cores mean nothing. Any specks or ragged edges where the density is low are numerical noise.

VASP averages an electron's electrostatic energy in the smooth density over a small sphere round each nucleus. Between atoms of one element, a lower energy tends to bind the core electrons more tightly. It isn't a core level, which also feels exchange and correlation, and the true shape of the atom's own shells inside its sphere. So calculated core levels can split by more or less. These are VASP's values in eV, with the atoms in order of atomic number.

```
 average (electrostatic) potential at core
       1 -36.2617       2 -36.0638       3 -36.1487       4 -36.1878       5 -36.2127
       6 -36.1588       7 -36.0641       8 -36.1108       9-120.5775      10-120.8275
      11-120.5724      12-120.8270      13-120.7100      14-121.6221      15-120.8703
      16-121.5002      17-120.3471      18-120.9811      19-120.3302      20-120.9927
      21-120.8534      22-121.3918      23-120.7298      24-121.5870      25 -83.1464
      26 -83.1794      27 -83.1684      28 -83.1852      29 -96.5287      30 -96.4715
      31 -96.4621      32 -96.4946      33 -57.7357      34 -57.6982      35 -57.7077
      36 -57.7607      37 -57.7028      38 -57.7565      39 -57.7329      40 -57.7157
```

| Site | Energy at the core (eV) | Below the element's mean (eV) | Madelung potential of the Bader charges (V) | Of the nominal charges (V) |
| --- | --- | --- | --- | --- |
| K1 | -83.146 | -0.02 | -6.90 | -9.05 |
| K2 | -83.179 | +0.01 | -7.12 | -9.29 |
| K3 | -83.168 | 0.00 | -7.15 | -9.29 |
| K4 | -83.185 | +0.02 | -6.79 | -8.92 |
| H1 | -36.262 | +0.11 | -14.29 | -23.28 |
| H2 | -36.064 | -0.09 | -16.00 | -26.36 |
| H3 | -36.149 | 0.00 | -14.43 | -22.76 |
| H4 | -36.188 | +0.04 | -14.27 | -22.87 |
| H5 | -36.213 | +0.06 | -13.92 | -22.38 |
| H6 | -36.159 | +0.01 | -14.49 | -23.17 |
| H7 | -36.064 | -0.09 | -14.61 | -23.32 |
| H8 | -36.111 | -0.04 | -16.05 | -26.37 |
| Pb1 | -57.736 | +0.01 | -12.12 | -19.13 |
| Pb2 | -57.698 | -0.03 | -13.53 | -22.11 |
| Pb3 | -57.708 | -0.02 | -11.71 | -18.43 |
| Pb4 | -57.761 | +0.03 | -12.94 | -20.83 |
| Pb5 | -57.703 | -0.02 | -11.72 | -18.47 |
| Pb6 | -57.757 | +0.03 | -12.97 | -20.84 |
| Pb7 | -57.733 | +0.01 | -12.10 | -19.10 |
| Pb8 | -57.716 | -0.01 | -13.46 | -21.99 |
| Au1 | -96.529 | +0.04 | -3.96 | -10.06 |
| Au2 | -96.472 | -0.02 | -3.77 | -9.56 |
| Au3 | -96.462 | -0.03 | -3.75 | -9.57 |
| Au4 | -96.495 | +0.01 | -4.10 | -10.26 |
| O1 | -120.578 | -0.34 | +10.14 | +16.69 |
| O2 | -120.828 | -0.09 | +10.09 | +18.30 |
| O3 | -120.572 | -0.35 | +10.13 | +16.66 |
| O4 | -120.827 | -0.09 | +10.07 | +18.26 |
| O5 | -120.710 | -0.21 | +14.92 | +22.13 |
| O6 | -121.622 | +0.70 | +16.49 | +27.41 |
| O7 | -120.870 | -0.05 | +15.77 | +23.89 |
| O8 | -121.500 | +0.58 | +15.67 | +26.03 |
| O9 | -120.347 | -0.57 | +10.31 | +16.62 |
| O10 | -120.981 | +0.06 | +10.12 | +18.75 |
| O11 | -120.330 | -0.59 | +10.31 | +16.64 |
| O12 | -120.993 | +0.07 | +10.12 | +18.76 |
| O13 | -120.853 | -0.07 | +15.78 | +23.80 |
| O14 | -121.392 | +0.47 | +15.59 | +25.78 |
| O15 | -120.730 | -0.19 | +14.98 | +22.19 |
| O16 | -121.587 | +0.67 | +16.13 | +27.30 |

The Madelung potentials are Ewald sums over point charges at the other nuclei. A higher one binds electrons more tightly, but it leaves out the atom's own charge and the shapes of its neighbours, so it need not follow small shifts. Their energy, E = ½ Σ qV, is -6.01 eV per atom with the Bader charges and -15.83 with the nominal ones.

## Thermal expansion and heat capacity of polymorph S25

The phonons here are calculated in the learned interatomic potential that was used for the structure search.

A harmonic crystal doesn't expand. A real one does because its frequencies change with strain, so that straining it can lower the phonons' free energy at the cost of some elastic energy. Two routes are taken. The first expands to first order about the static structure, which gives every direction. The second finds the least of the free energy over several volumes, which also gives the bulk modulus against temperature, but it keeps the static shape of the cell at each volume. Neither includes the change of frequency that the phonons' own amplitudes bring.

### Polymorph S25

The structure (P1, 40 atoms) was taken from DFT and relaxed again in the learned potential, since phonons need a structure at rest in the forces that are used. Its volume went from 15.919 to 15.928 Å³ per atom, a change of 0.1%, and the furthest that an atom moved within the cell was 0.064 Å. The conventional cell is then a = 8.604, b = 8.839 and c = 9.550 Å, with α = 92.5°, β = 89.9° and γ = 118.6°.

The force constants come from moving each of the 40 atoms of the primitive cell by ±0.02 Å along three axes, in a supercell of 2520 atoms whose shortest repeat is 36.3 Å. On a mesh of 8×8×6 wave vectors, which avoids Γ, the frequencies reach 108.66 THz and average 15.75 THz. As interpolated, the lowest is imaginary, at 0.13i THz, and the 0.01% of the modes that are imaginary or under 0.1 THz are left out of every sum.

The softest interpolated modes were calculated again in supercells that hold their wave vectors, which are given in the conventional cell's reciprocal axes.

| q | Atoms in the supercell | Lowest mode as interpolated (THz) | Calculated directly (THz) |
| --- | --- | --- | --- |
| (1/18, −1/6, −1/9) | 720 | 0.18i | 0.25 |
| (0, 1/8, 1/8) | 320 | 0.19i | 0.20 |

The mesh's modes are spread as follows, per atom of the crystal. Each mode is divided among the elements by their shares of its kinetic energy.

| Frequency (THz) | All | H | O | K | Au | Pb |
| --- | --- | --- | --- | --- | --- | --- |
| 0.00 to 3.62 | 1.0582 | 0.0034 | 0.0942 | 0.2125 | 0.2633 | 0.4848 |
| 3.62 to 7.25 | 0.4635 | 0.0080 | 0.2605 | 0.0822 | 0.0205 | 0.0922 |
| 7.25 to 10.87 | 0.3659 | 0.0087 | 0.3398 | 0.0040 | 0.0027 | 0.0107 |
| 10.87 to 14.49 | 0.3091 | 0.0038 | 0.2920 | 0.0005 | 0.0018 | 0.0110 |
| 14.49 to 18.11 | 0.2031 | 0.0036 | 0.1868 | 0.0001 | 0.0115 | 0.0012 |
| 21.74 to 25.36 | 0.0822 | 0.0781 | 0.0038 | 0.0002 | 0.0000 | 0.0001 |
| 25.36 to 28.98 | 0.1678 | 0.1635 | 0.0040 | 0.0004 | 0.0000 | 0.0000 |
| 28.98 to 32.60 | 0.0750 | 0.0722 | 0.0027 | 0.0001 | 0.0000 | 0.0000 |
| 32.60 to 36.23 | 0.0750 | 0.0711 | 0.0039 | 0.0000 | 0.0001 | 0.0000 |
| 97.81 to 101.43 | 0.0250 | 0.0235 | 0.0015 | 0.0000 | 0.0000 | 0.0000 |
| 101.43 to 105.05 | 0.0500 | 0.0469 | 0.0031 | 0.0000 | 0.0000 | 0.0000 |
| 105.05 to 108.68 | 0.1250 | 0.1174 | 0.0076 | 0.0000 | 0.0000 | 0.0000 |

#### Heat capacity and entropy

With x = hν/kT, a mode adds k·x²eˣ/(eˣ − 1)² to the heat capacity, k[x/(eˣ − 1) − ln(1 − e⁻ˣ)] to the entropy, and hν/2 + kT ln(1 − e⁻ˣ) to the free energy. These are averaged over the mesh, and given per atom. The mean square frequency is 896.79 THz², which corresponds to a Debye temperature of (h/k)·√(5⟨ν²⟩/3) = 1855 K.

| T (K) | Free energy (meV) | Energy (meV) | Entropy (k) | Cv (k) | Cv (J/(g K)) |
| --- | --- | --- | --- | --- | --- |
| 0 | 97.73 | 97.73 | 0.0000 | 0.0000 | 0.0000 |
| 30 | 97.49 | 98.23 | 0.2859 | 0.5072 | 0.0589 |
| 40 | 97.17 | 98.75 | 0.4596 | 0.7041 | 0.0817 |
| 50 | 96.70 | 99.43 | 0.6347 | 0.8659 | 0.1005 |
| 75 | 94.88 | 101.64 | 1.0465 | 1.1668 | 0.1354 |
| 100 | 92.22 | 104.40 | 1.4138 | 1.3882 | 0.1611 |
| 125 | 88.81 | 107.59 | 1.7434 | 1.5661 | 0.1817 |
| 150 | 84.73 | 111.13 | 2.0423 | 1.7130 | 0.1988 |
| 200 | 74.77 | 119.03 | 2.5680 | 1.9400 | 0.2251 |
| 250 | 62.71 | 127.76 | 3.0197 | 2.1068 | 0.2445 |
| 300 | 48.83 | 137.12 | 3.4155 | 2.2337 | 0.2592 |
| 350 | 33.34 | 146.97 | 3.7675 | 2.3322 | 0.2706 |
| 400 | 16.41 | 157.19 | 4.0842 | 2.4095 | 0.2796 |
| 450 | −1.82 | 167.71 | 4.3717 | 2.4709 | 0.2867 |
| 500 | −21.23 | 178.47 | 4.6347 | 2.5203 | 0.2925 |
| 600 | −63.23 | 200.52 | 5.1011 | 2.5942 | 0.3010 |
| 700 | −108.96 | 223.12 | 5.5052 | 2.6470 | 0.3072 |
| 800 | −157.97 | 246.11 | 5.8614 | 2.6876 | 0.3119 |
| 900 | −209.87 | 269.41 | 6.1799 | 2.7207 | 0.3157 |
| 1000 | −264.39 | 292.98 | 6.4680 | 2.7487 | 0.3190 |

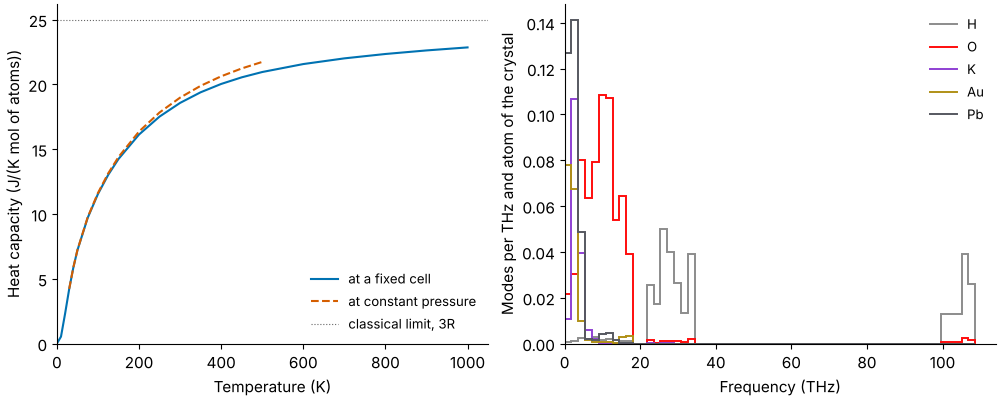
The lattice's heat capacity in S25 (left), and the density of the phonons from which it comes, divided among the elements by their shares of each mode's kinetic energy (right). The curve at constant pressure ends before the strain from warming passes 1.7% in the mean or 3% in one direction.

#### Stiffness

The cell was strained by ±0.6% in each of the six Voigt directions, with shears as engineering strains, and its atoms were relaxed each time. x, y and z are the Cartesian axes in which the conventional cell's unit vectors are a = (−1.000, 0.000, 0.001), b = (0.478, 0.878, 0.000), c = (−0.002, −0.048, −0.999). Stresses are in GPa, and positive in tension.

| Strain | xx | yy | zz | yz | xz | xy | Energy (meV/atom) | Largest shift (Å) |
| --- | --- | --- | --- | --- | --- | --- | --- | --- |
| +xx | 0.281 | 0.071 | 0.099 | −0.003 | −0.007 | 0.011 | 0.084 | 0.014 |
| −xx | −0.298 | −0.074 | −0.105 | 0.003 | 0.004 | −0.012 | 0.088 | 0.014 |
| +yy | 0.071 | 0.226 | 0.154 | −0.007 | −0.017 | −0.006 | 0.068 | 0.019 |
| −yy | −0.071 | −0.234 | −0.163 | 0.009 | 0.017 | 0.007 | 0.070 | 0.020 |
| +zz | 0.107 | 0.130 | 0.189 | 0.013 | −0.012 | 0.018 | 0.075 | 0.147 |
| −zz | −0.105 | −0.164 | −0.396 | 0.004 | 0.020 | −0.023 | 0.117 | 0.023 |
| +yz | −0.004 | −0.010 | −0.005 | 0.097 | 0.010 | −0.005 | 0.029 | 0.012 |
| −yz | 0.002 | 0.006 | 0.002 | −0.097 | −0.010 | 0.003 | 0.029 | 0.013 |
| +xz | −0.006 | −0.018 | −0.023 | 0.010 | 0.033 | 0.006 | 0.010 | 0.016 |
| −xz | 0.005 | 0.016 | 0.018 | −0.010 | −0.032 | −0.005 | 0.010 | 0.016 |
| +xy | 0.011 | −0.007 | 0.021 | −0.004 | 0.005 | 0.058 | 0.017 | 0.011 |
| −xy | −0.013 | 0.004 | −0.023 | 0.004 | −0.005 | −0.058 | 0.018 | 0.011 |

Each column of the stiffness is the difference between two such stresses over 0.012. So C₁₁ = (0.281 − (−0.298))/0.012 = 48.2 GPa. Making the matrix symmetric and giving it the relaxed structure's symmetry changes no entry by more than 1.0 GPa.

| C (GPa) | xx | yy | zz | yz | xz | xy |
| --- | --- | --- | --- | --- | --- | --- |
| xx | 48.2 | 12.0 | 17.3 | −0.5 | −0.9 | 2.0 |
| yy | 12.0 | 38.3 | 25.5 | −1.3 | −2.8 | −1.0 |
| zz | 17.3 | 25.5 | 48.7 | 0.1 | −3.0 | 3.5 |
| yz | −0.5 | −1.3 | 0.1 | 16.2 | 1.7 | −0.7 |
| xz | −0.9 | −2.8 | −3.0 | 1.7 | 5.4 | 0.9 |
| xy | 2.0 | −1.0 | 3.5 | −0.7 | 0.9 | 9.6 |

Its least eigenvalue is 4.6 GPa, so it resists every strain. Its inverse is the compliance S, and one over the sum of S's upper left nine entries is the static bulk modulus under even pressure, 25.3 GPa.

#### Grüneisen parameters

The force constants were calculated again in each of the twelve strained cells. A mode with eigenvector e and angular frequency ω then has γᵢ = −⟨e|∂D/∂εᵢ|e⟩/(2ω²) = −∂ln ω/∂εᵢ, where D is the dynamical matrix, and its volume parameter is the mean of γ along x, y and z. The optical modes at Γ are these. Modes within 0.005 THz share their mean. No separate long-range electric term is added to the phonons, so the splitting of longitudinal from transverse optical modes is missing at Γ and rough near it.

| Mode | THz | Mostly | γ xx | γ yy | γ zz | γ volume |
| --- | --- | --- | --- | --- | --- | --- |
| 4 | 0.82 | Pb 62% | −7.07 | 12.81 | −26.33 | −6.86 |
| 5 | 1.02 | Pb 83% | 1.14 | 0.89 | −7.87 | −1.94 |
| 6 | 1.08 | Au 46% | 3.56 | 2.07 | −5.54 | 0.03 |
| 7 | 1.16 | Au 57% | 3.84 | 1.69 | 0.93 | 2.16 |
| 8 | 1.28 | Pb 85% | 1.02 | 0.28 | 0.21 | 0.50 |
| 9 | 1.31 | Pb 43% | −0.36 | 1.29 | 1.01 | 0.65 |
| 10 | 1.37 | Pb 60% | 0.56 | 1.11 | 1.41 | 1.03 |
| 11 | 1.38 | Pb 50% | 1.07 | 0.15 | −0.61 | 0.20 |
| 12 | 1.46 | Pb 46% | 1.10 | 1.38 | −1.34 | 0.38 |
| 13 | 1.54 | Pb 75% | 0.77 | 0.90 | −1.84 | −0.06 |
| 14 | 1.56 | Pb 50% | 0.68 | 1.66 | 0.89 | 1.08 |
| 15 | 1.60 | Au 38% | 0.83 | 0.90 | −4.12 | −0.79 |
| 16 | 1.71 | Au 52% | 0.54 | 0.81 | 0.96 | 0.77 |
| 17 | 1.74 | Pb 54% | 0.62 | 1.03 | −5.24 | −1.20 |
| 18 | 1.78 | Au 65% | 2.48 | 1.20 | 1.52 | 1.73 |
| 19 | 1.86 | Pb 38% | 1.69 | 1.52 | −4.43 | −0.41 |
| 20 | 2.01 | Pb 62% | 1.25 | 0.22 | −0.37 | 0.37 |
| 21 | 2.02 | Pb 41% | 1.31 | 2.59 | 0.66 | 1.52 |
| 22 | 2.06 | Pb 52% | 1.01 | 0.18 | 0.31 | 0.50 |
| 23 | 2.11 | Au 48% | 1.29 | 1.28 | 0.00 | 0.85 |
| 24 | 2.14 | Pb 51% | 0.83 | 0.88 | 0.95 | 0.89 |
| 25 | 2.18 | Pb 50% | 1.20 | 1.30 | −0.60 | 0.63 |
| 26 | 2.20 | Pb 53% | 0.89 | 1.50 | 0.25 | 0.88 |
| 27 | 2.28 | Au 46% | 0.49 | 1.73 | 1.57 | 1.26 |
| 28 | 2.36 | Pb 50% | 1.03 | 1.18 | −0.85 | 0.45 |
| 29 | 2.38 | Au 54% | 0.92 | 1.23 | −0.07 | 0.69 |
| 30 | 2.44 | Pb 62% | 1.13 | 1.13 | 1.89 | 1.38 |
| 31 | 2.52 | K 42% | 1.75 | 0.28 | 0.83 | 0.95 |
| 32 | 2.58 | K 37% | 1.81 | 0.75 | 0.89 | 1.15 |
| 33 | 2.78 | K 60% | 1.20 | 1.17 | 0.94 | 1.10 |
| 34 | 2.84 | K 56% | 1.68 | 0.76 | 3.02 | 1.82 |
| 35 | 2.93 | K 56% | 0.51 | 1.09 | 1.03 | 0.88 |
| 36 | 2.98 | K 52% | 1.48 | 0.51 | 0.33 | 0.77 |
| 37 | 3.05 | K 55% | 2.01 | 1.33 | 0.77 | 1.37 |
| 38 | 3.08 | K 60% | 1.70 | 1.16 | 1.44 | 1.43 |
| 39 | 3.19 | K 63% | 1.87 | 2.18 | 1.82 | 1.96 |
| 40 | 3.33 | K 59% | 0.87 | 1.35 | 2.02 | 1.41 |
| 41 | 3.39 | Pb 49% | 0.99 | 0.45 | 0.07 | 0.50 |
| 42 | 3.45 | Pb 57% | 1.28 | 1.05 | 1.47 | 1.27 |
| 43 | 3.65 | K 66% | 1.10 | 1.34 | 1.36 | 1.27 |
| 44 | 3.73 | Pb 64% | 0.62 | 1.07 | 1.60 | 1.10 |
| 45 | 3.84 | K 49% | 1.01 | 1.71 | 3.20 | 1.97 |
| 46 | 3.93 | Pb 64% | 0.58 | 0.82 | 1.70 | 1.03 |
| 47 | 3.98 | K 54% | 0.87 | 1.17 | 1.72 | 1.25 |
| 48 | 4.09 | Pb 41% | 0.70 | 0.99 | 1.85 | 1.18 |
| 49 | 4.27 | Pb 71% | 0.15 | 0.46 | 2.22 | 0.94 |
| 50 | 4.55 | O 60% | 1.08 | 0.53 | 0.52 | 0.71 |
| 51 | 4.70 | O 65% | 1.29 | 0.34 | 0.39 | 0.67 |
| 52 | 4.81 | O 75% | 0.62 | 0.18 | −1.31 | −0.17 |
| 53 | 4.96 | O 82% | 1.21 | 0.70 | 0.57 | 0.83 |
| 54 | 5.00 | O 77% | 1.73 | 1.34 | 1.69 | 1.59 |
| 55 | 5.10 | O 87% | 1.31 | 0.89 | −2.74 | −0.18 |
| 56 | 5.18 | O 72% | 1.31 | 1.13 | 1.06 | 1.17 |
| 57 | 5.38 | O 78% | 1.38 | 1.63 | 1.85 | 1.62 |
| 58 | 5.45 | O 74% | 1.35 | 1.89 | 2.22 | 1.82 |
| 59 | 5.95 | O 88% | 1.00 | 1.84 | 1.95 | 1.60 |
| 60 | 6.56 | O 86% | 2.21 | 0.64 | 1.97 | 1.61 |
| 61 | 7.01 | O 87% | 2.41 | 0.33 | 1.46 | 1.40 |
| 62 | 7.50 | O 88% | 1.65 | 1.45 | 1.96 | 1.69 |
| 63 | 7.59 | O 88% | 1.05 | 1.46 | 2.00 | 1.50 |
| 64 | 8.10 | O 90% | 1.49 | 1.37 | 2.04 | 1.63 |
| 65 | 8.25 | O 91% | 1.48 | 1.49 | 1.81 | 1.59 |
| 66 | 8.61 | O 95% | 0.66 | 0.59 | 0.05 | 0.43 |
| 67 | 8.85 | O 96% | 0.20 | 0.07 | 0.15 | 0.14 |
| 68 | 9.17 | O 95% | 0.62 | 0.28 | 1.68 | 0.86 |
| 69 | 9.23 | O 94% | 0.90 | 0.30 | −1.79 | −0.19 |
| 70 | 9.54 | O 93% | 1.87 | 1.18 | 1.45 | 1.50 |
| 71 | 9.63 | O 96% | 0.16 | 0.33 | 1.69 | 0.72 |
| 72 | 9.97 | O 91% | 0.27 | 0.58 | 0.11 | 0.32 |
| 73 | 10.19 | O 96% | 0.62 | 0.16 | 1.42 | 0.73 |
| 74 | 10.28 | O 90% | 0.32 | 0.49 | 0.29 | 0.37 |
| 75 | 10.61 | O 95% | 0.26 | 0.18 | 0.84 | 0.43 |
| 76 | 10.88 | O 94% | 0.32 | 0.06 | 0.53 | 0.30 |
| 77 | 10.97 | O 96% | 0.35 | −0.19 | −0.60 | −0.15 |
| 78 | 11.11 | O 95% | 0.25 | 0.09 | −0.28 | 0.02 |
| 79 | 11.33 | O 94% | 0.31 | 0.39 | 0.62 | 0.44 |
| 80 | 11.41 | O 95% | 0.54 | 0.10 | −0.06 | 0.19 |
| 81 | 11.51 | O 90% | 0.18 | 1.08 | 0.36 | 0.54 |
| 82 | 11.81 | O 89% | 0.08 | 1.32 | 0.78 | 0.73 |
| 83 | 12.32 | O 97% | 0.23 | 0.08 | 0.89 | 0.40 |
| 84 | 12.43 | O 97% | 0.08 | 0.02 | 0.24 | 0.12 |
| 85 | 13.10 | O 95% | 0.04 | −0.34 | −0.01 | −0.10 |
| 86 | 13.30 | O 97% | 0.04 | −0.35 | 0.73 | 0.14 |
| 87 | 14.13 | O 97% | 0.27 | 0.05 | 0.49 | 0.27 |
| 88 | 14.16 | O 97% | 0.21 | −0.01 | −0.41 | −0.07 |
| 89 | 15.71 | O 94% | −0.37 | 0.28 | 0.02 | −0.02 |
| 90 | 15.84 | O 93% | −0.42 | −0.02 | 0.20 | −0.08 |
| 91 | 15.93 | O 94% | −0.39 | 0.09 | −0.33 | −0.21 |
| 92 | 15.94 | O 87% | −0.16 | 0.37 | −0.03 | 0.06 |
| 93 | 16.15 | O 96% | −0.38 | 0.24 | 0.05 | −0.03 |
| 94 | 16.27 | O 89% | 0.00 | 0.39 | 0.24 | 0.21 |
| 95 | 16.36 | O 89% | 0.03 | 0.43 | 0.27 | 0.24 |
| 96 | 16.66 | O 90% | 0.13 | 0.32 | 0.22 | 0.22 |
| 97 | 22.38 | H 93% | −0.60 | 2.50 | 0.26 | 0.72 |
| 98 | 22.51 | H 93% | −0.67 | 2.49 | 1.24 | 1.02 |
| 99 | 24.44 | H 98% | 1.10 | 0.66 | 1.23 | 1.00 |
| 100 | 25.32 | H 98% | 0.79 | 0.91 | 1.77 | 1.16 |
| 101 | 25.76 | H 98% | 0.49 | 2.02 | 0.74 | 1.08 |
| 102 | 26.02 | H 98% | 0.39 | 1.18 | 1.76 | 1.11 |
| 103 | 26.65 | H 98% | 0.55 | 2.05 | 1.33 | 1.31 |
| 104 | 27.27 | H 98% | 0.63 | 1.21 | 1.30 | 1.05 |
| 105 | 28.09 | H 97% | 0.83 | 0.86 | 0.68 | 0.79 |
| 106 | 28.53 | H 97% | 0.48 | 0.47 | 1.03 | 0.66 |
| 107 | 29.13 | H 97% | 0.79 | 0.68 | 0.82 | 0.76 |
| 108 | 30.33 | H 97% | 0.76 | 0.72 | 1.31 | 0.93 |
| 109 | 32.60 | H 96% | 0.39 | 0.65 | 0.47 | 0.50 |
| 110 | 32.78 | H 95% | 0.31 | 0.29 | 0.63 | 0.41 |
| 111 | 33.48 | H 95% | 0.53 | 0.34 | 0.52 | 0.46 |
| 112 | 34.36 | H 95% | 0.73 | 0.12 | 0.69 | 0.51 |
| 113 | 101.11 | H 94% | −0.55 | −0.47 | −0.82 | −0.61 |
| 114 | 102.66 | H 94% | −0.40 | −0.32 | −0.59 | −0.43 |
| 115 | 104.05 | H 94% | −0.25 | −0.21 | −0.51 | −0.32 |
| 116 | 105.32 | H 94% | −0.17 | −0.20 | −0.53 | −0.30 |
| 117 | 106.24 | H 94% | −0.08 | −0.16 | −0.29 | −0.18 |
| 118 | 106.36 | H 94% | −0.19 | −0.12 | −0.05 | −0.12 |
| 119 | 108.05 | H 94% | 0.15 | −0.51 | −0.27 | −0.21 |
| 120 | 108.61 | H 94% | 0.11 | −0.52 | −0.10 | −0.17 |

Over the whole mesh, with the branches numbered by frequency at each wave vector:

| Branch | Range (THz) | Mean γ | Its standard deviation | Heat capacity at 300 K (k) | Mostly |
| --- | --- | --- | --- | --- | --- |
| 1 | 0.13i to 0.83 | 1.03 | 1.16 | 0.989 | Pb 61% |
| 2 | 0.12 to 0.91 | 1.19 | 0.73 | 0.999 | Pb 61% |
| 3 | 0.31 to 0.95 | 0.46 | 1.28 | 0.999 | Pb 60% |
| 4 | 0.80 to 1.02 | 0.48 | 0.95 | 0.998 | Pb 63% |
| 5 | 0.91 to 1.07 | 0.97 | 0.67 | 0.998 | Pb 59% |
| 6 | 0.99 to 1.16 | 0.80 | 0.74 | 0.998 | Pb 56% |
| 7 | 1.07 to 1.23 | 0.54 | 0.75 | 0.997 | Pb 60% |
| 8 | 1.14 to 1.27 | 0.69 | 0.52 | 0.997 | Pb 61% |
| 9 | 1.17 to 1.39 | 0.80 | 0.54 | 0.996 | Pb 49% |
| 10 | 1.27 to 1.46 | 0.93 | 0.46 | 0.996 | Pb 49% |
| 11 | 1.33 to 1.51 | 0.58 | 0.81 | 0.996 | Pb 50% |
| 12 | 1.38 to 1.54 | 0.81 | 0.42 | 0.995 | Pb 48% |
| 13 | 1.47 to 1.61 | 0.60 | 0.51 | 0.995 | Pb 47% |
| 14 | 1.51 to 1.66 | 0.65 | 0.45 | 0.995 | Pb 46% |
| 15 | 1.59 to 1.71 | 0.69 | 0.39 | 0.994 | Pb 45% |
| 16 | 1.64 to 1.77 | 0.67 | 0.40 | 0.994 | Pb 46% |
| 17 | 1.68 to 1.85 | 0.52 | 0.56 | 0.993 | Pb 46% |
| 18 | 1.70 to 1.94 | 0.74 | 0.46 | 0.993 | Pb 50% |
| 19 | 1.79 to 2.00 | 0.91 | 0.45 | 0.992 | Pb 56% |
| 20 | 1.87 to 2.05 | 0.87 | 0.48 | 0.992 | Pb 55% |
| 21 | 1.96 to 2.11 | 1.04 | 0.31 | 0.991 | Pb 51% |
| 22 | 2.03 to 2.14 | 0.99 | 0.31 | 0.991 | Pb 46% |
| 23 | 2.07 to 2.24 | 0.95 | 0.27 | 0.990 | Pb 45% |
| 24 | 2.12 to 2.29 | 0.81 | 0.26 | 0.990 | Pb 47% |
| 25 | 2.19 to 2.35 | 0.86 | 0.33 | 0.989 | Pb 45% |
| 26 | 2.23 to 2.39 | 1.03 | 0.28 | 0.989 | Au 41% |
| 27 | 2.28 to 2.41 | 1.01 | 0.26 | 0.988 | Au 43% |
| 28 | 2.34 to 2.47 | 1.04 | 0.20 | 0.988 | Pb 45% |
| 29 | 2.41 to 2.54 | 1.13 | 0.25 | 0.987 | Pb 49% |
| 30 | 2.48 to 2.59 | 1.11 | 0.37 | 0.986 | Pb 47% |
| 31 | 2.56 to 2.71 | 1.04 | 0.45 | 0.986 | Pb 46% |
| 32 | 2.61 to 2.79 | 1.05 | 0.31 | 0.985 | K 45% |
| 33 | 2.71 to 2.89 | 1.24 | 0.26 | 0.984 | K 51% |
| 34 | 2.78 to 2.95 | 1.24 | 0.34 | 0.983 | K 52% |
| 35 | 2.89 to 3.05 | 1.29 | 0.40 | 0.981 | K 56% |
| 36 | 2.98 to 3.14 | 1.22 | 0.34 | 0.980 | K 56% |
| 37 | 3.03 to 3.22 | 1.27 | 0.33 | 0.979 | K 56% |
| 38 | 3.11 to 3.29 | 1.30 | 0.27 | 0.978 | K 58% |
| 39 | 3.16 to 3.32 | 1.15 | 0.29 | 0.978 | K 53% |
| 40 | 3.26 to 3.41 | 1.10 | 0.34 | 0.977 | K 49% |
| 41 | 3.34 to 3.52 | 1.14 | 0.30 | 0.975 | K 45% |
| 42 | 3.42 to 3.62 | 1.37 | 0.27 | 0.974 | K 45% |
| 43 | 3.55 to 3.71 | 1.17 | 0.31 | 0.972 | Pb 45% |
| 44 | 3.63 to 3.85 | 1.13 | 0.20 | 0.970 | Pb 51% |
| 45 | 3.70 to 3.94 | 1.24 | 0.30 | 0.969 | Pb 44% |
| 46 | 3.82 to 4.01 | 1.04 | 0.22 | 0.968 | Pb 53% |
| 47 | 3.94 to 4.14 | 1.10 | 0.27 | 0.966 | K 43% |
| 48 | 3.99 to 4.33 | 1.02 | 0.39 | 0.964 | K 37% |
| 49 | 4.15 to 4.43 | 0.80 | 0.25 | 0.961 | Pb 51% |
| 50 | 4.31 to 4.60 | 0.42 | 0.51 | 0.958 | O 54% |
| 51 | 4.49 to 4.79 | 0.79 | 0.22 | 0.955 | O 67% |
| 52 | 4.58 to 4.92 | 0.91 | 0.42 | 0.952 | O 72% |
| 53 | 4.81 to 5.13 | 1.41 | 0.29 | 0.948 | O 77% |
| 54 | 4.98 to 5.26 | 1.51 | 0.35 | 0.946 | O 80% |
| 55 | 5.16 to 5.40 | 1.55 | 0.31 | 0.943 | O 79% |
| 56 | 5.20 to 5.70 | 1.59 | 0.26 | 0.939 | O 79% |
| 57 | 5.33 to 5.94 | 1.43 | 0.43 | 0.934 | O 81% |
| 58 | 5.53 to 6.22 | 1.00 | 0.40 | 0.928 | O 83% |
| 59 | 5.75 to 6.88 | 0.90 | 0.42 | 0.919 | O 87% |
| 60 | 6.38 to 7.05 | 0.91 | 0.63 | 0.909 | O 87% |
| 61 | 6.90 to 7.33 | 1.06 | 0.68 | 0.900 | O 88% |
| 62 | 7.23 to 7.76 | 1.19 | 0.67 | 0.890 | O 89% |
| 63 | 7.65 to 7.96 | 1.34 | 0.23 | 0.879 | O 89% |
| 64 | 7.92 to 8.13 | 1.36 | 0.20 | 0.873 | O 90% |
| 65 | 8.09 to 8.37 | 1.37 | 0.29 | 0.867 | O 92% |
| 66 | 8.36 to 8.67 | 0.85 | 0.21 | 0.859 | O 94% |
| 67 | 8.53 to 9.08 | 0.68 | 0.43 | 0.851 | O 94% |
| 68 | 8.93 to 9.23 | 0.68 | 0.33 | 0.840 | O 94% |
| 69 | 9.21 to 9.51 | 0.60 | 0.33 | 0.833 | O 94% |
| 70 | 9.42 to 9.65 | 0.86 | 0.23 | 0.827 | O 94% |
| 71 | 9.60 to 9.89 | 0.74 | 0.35 | 0.821 | O 94% |
| 72 | 9.72 to 10.14 | 0.67 | 0.17 | 0.813 | O 95% |
| 73 | 10.05 to 10.29 | 0.39 | 0.15 | 0.805 | O 93% |
| 74 | 10.25 to 10.58 | 0.37 | 0.11 | 0.800 | O 93% |
| 75 | 10.33 to 10.77 | 0.24 | 0.18 | 0.792 | O 95% |
| 76 | 10.75 to 11.09 | 0.21 | 0.13 | 0.782 | O 94% |
| 77 | 10.94 to 11.24 | 0.28 | 0.15 | 0.774 | O 95% |
| 78 | 11.13 to 11.39 | 0.28 | 0.08 | 0.768 | O 95% |
| 79 | 11.23 to 11.47 | 0.30 | 0.13 | 0.764 | O 94% |
| 80 | 11.35 to 11.64 | 0.35 | 0.13 | 0.761 | O 93% |
| 81 | 11.51 to 11.84 | 0.40 | 0.15 | 0.754 | O 92% |
| 82 | 11.69 to 12.28 | 0.47 | 0.17 | 0.743 | O 93% |
| 83 | 12.06 to 12.58 | 0.32 | 0.08 | 0.730 | O 93% |
| 84 | 12.25 to 12.76 | 0.26 | 0.05 | 0.722 | O 96% |
| 85 | 13.11 to 13.68 | 0.03 | 0.07 | 0.692 | O 96% |
| 86 | 13.29 to 13.90 | 0.06 | 0.06 | 0.687 | O 96% |
| 87 | 14.06 to 14.40 | 0.15 | 0.04 | 0.662 | O 96% |
| 88 | 14.12 to 14.67 | 0.00 | 0.03 | 0.658 | O 96% |
| 89 | 15.64 to 15.72 | −0.04 | 0.01 | 0.607 | O 96% |
| 90 | 15.78 to 15.89 | −0.16 | 0.02 | 0.601 | O 96% |
| 91 | 15.91 to 16.11 | −0.11 | 0.06 | 0.596 | O 95% |
| 92 | 15.95 to 16.30 | 0.06 | 0.07 | 0.591 | O 90% |
| 93 | 16.14 to 16.42 | 0.16 | 0.06 | 0.585 | O 90% |
| 94 | 16.19 to 16.52 | 0.16 | 0.06 | 0.582 | O 90% |
| 95 | 16.38 to 16.79 | 0.19 | 0.04 | 0.575 | O 89% |
| 96 | 16.58 to 17.23 | 0.16 | 0.04 | 0.565 | O 89% |
| 97 | 22.37 to 22.45 | 0.74 | 0.03 | 0.377 | H 93% |
| 98 | 22.49 to 22.64 | 1.02 | 0.03 | 0.373 | H 93% |
| 99 | 24.44 to 24.49 | 1.01 | 0.02 | 0.319 | H 98% |
| 100 | 25.32 to 25.48 | 1.14 | 0.02 | 0.294 | H 98% |
| 101 | 25.75 to 25.87 | 1.09 | 0.01 | 0.284 | H 98% |
| 102 | 25.91 to 26.04 | 1.09 | 0.02 | 0.280 | H 98% |
| 103 | 26.58 to 26.68 | 1.27 | 0.01 | 0.264 | H 98% |
| 104 | 27.20 to 27.31 | 1.04 | 0.01 | 0.249 | H 98% |
| 105 | 28.09 to 28.22 | 0.81 | 0.02 | 0.229 | H 97% |
| 106 | 28.52 to 28.60 | 0.65 | 0.02 | 0.221 | H 96% |
| 107 | 29.10 to 29.15 | 0.74 | 0.01 | 0.210 | H 96% |
| 108 | 30.25 to 30.39 | 0.91 | 0.02 | 0.187 | H 97% |
| 109 | 32.55 to 32.60 | 0.49 | 0.01 | 0.150 | H 96% |
| 110 | 32.78 to 32.84 | 0.44 | 0.02 | 0.146 | H 95% |
| 111 | 33.49 to 33.82 | 0.47 | 0.02 | 0.134 | H 94% |
| 112 | 34.09 to 34.40 | 0.49 | 0.02 | 0.126 | H 94% |
| 113 | 101.11 to 101.34 | −0.61 | 0.00 | 0.000 | H 94% |
| 114 | 102.57 to 102.75 | −0.43 | 0.00 | 0.000 | H 94% |
| 115 | 104.04 to 104.14 | −0.32 | 0.00 | 0.000 | H 94% |
| 116 | 105.32 to 105.46 | −0.29 | 0.00 | 0.000 | H 94% |
| 117 | 106.24 to 106.27 | −0.18 | 0.00 | 0.000 | H 94% |
| 118 | 106.36 to 106.43 | −0.12 | 0.00 | 0.000 | H 94% |
| 119 | 108.05 to 108.11 | −0.21 | 0.00 | 0.000 | H 94% |
| 120 | 108.60 to 108.66 | −0.17 | 0.00 | 0.000 | H 94% |

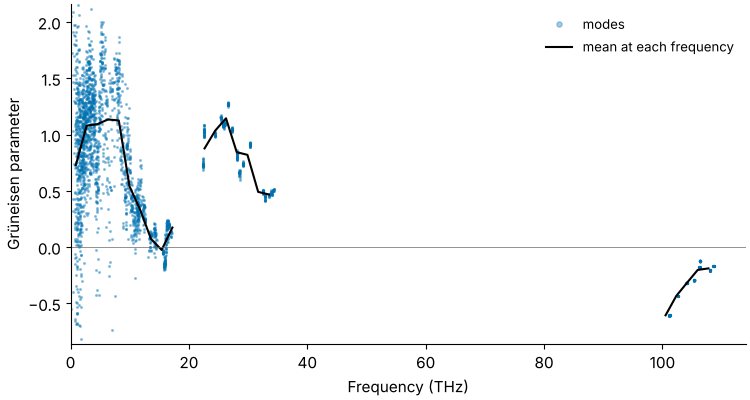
The volume Grüneisen parameters of 2,500 modes of S25 picked at random from the mesh, of which 13 lie outside the plot. A positive one softens as the crystal swells. Modes with a negative one hold 6.2% of the heat capacity at 300 K.

#### Expansion to first order

Warming at a fixed cell builds up a thermal pressure, positive in compression, whose slope with temperature is Σ c·γᵢ/V over the modes, where c is a mode's heat capacity. Letting the cell yield turns that into α = S·Σ c·γ/V. At 300 K, Cv = 2.2337 k per atom and V = 15.928 Å³ per atom, so Cv/V = 1.9361 MPa/K.

| Direction | γ, weighted by heat capacity | Thermal pressure's slope (MPa/K) | α (10⁻⁶/K) |
| --- | --- | --- | --- |
| xx | 0.974 | 1.886 | 31.12 |
| yy | 0.889 | 1.722 | 40.91 |
| zz | 0.635 | 1.229 | −12.80 |
| yz | −0.134 | −0.260 | −5.20 |
| xz | −0.176 | −0.341 | −47.84 |
| xy | 0.146 | 0.283 | 36.04 |

The first three add up to a volume coefficient of 59.2×10⁻⁶/K, and the shears are engineering strains. The tensor's principal values are −23.7, 24.0, 59.0×10⁻⁶/K. Zero-point motion alone swells the static cell by 0.87% in volume. The heat capacity at constant pressure adds T·V·α·C·α, which is 0.0489 k per atom at 300 K.

| T (K) | γ = αBV/Cv | α along a (10⁻⁶/K) | along b | along c | α volume | Volume over the static one (%) | Cp (J/(K mol of atoms)) |
| --- | --- | --- | --- | --- | --- | --- | --- |
| 30 | 0.886 | 12.31 | 21.57 | −14.88 | 15.39 | 0.886 | 4.222 |
| 40 | 0.898 | 15.75 | 26.94 | −16.22 | 21.66 | 0.905 | 5.865 |
| 50 | 0.905 | 18.35 | 31.00 | −16.61 | 26.84 | 0.929 | 7.219 |
| 75 | 0.905 | 22.79 | 37.94 | −16.38 | 36.17 | 1.009 | 9.747 |
| 100 | 0.890 | 25.59 | 42.23 | −15.80 | 42.31 | 1.107 | 11.621 |
| 125 | 0.868 | 27.44 | 45.07 | −15.22 | 46.54 | 1.219 | 13.137 |
| 150 | 0.846 | 28.66 | 47.09 | −14.74 | 49.62 | 1.339 | 14.396 |
| 200 | 0.811 | 30.06 | 49.96 | −14.00 | 53.88 | 1.598 | 16.363 |
| 250 | 0.789 | 30.75 | 52.09 | −13.45 | 56.89 | 1.876 | 17.835 |
| 300 | 0.774 | 31.16 | 53.82 | −13.01 | 59.24 | 2.166 | 18.978 |
| 350 | 0.765 | 31.43 | 55.22 | −12.64 | 61.10 | 2.467 | 19.888 |
| 400 | 0.759 | 31.62 | 56.37 | −12.34 | 62.60 | 2.777 | 20.625 |
| 450 | 0.754 | 31.76 | 57.29 | −12.08 | 63.81 | 3.093 | 21.229 |
| 500 | 0.751 | 31.87 | 58.04 | −11.88 | 64.78 | 3.414 | 21.735 |

Under 30 K the mesh is too coarse for the few modes that count. By 600 K the strain from warming has passed 1.7% in the mean or 3% in one direction, and a theory of first order gives no value.

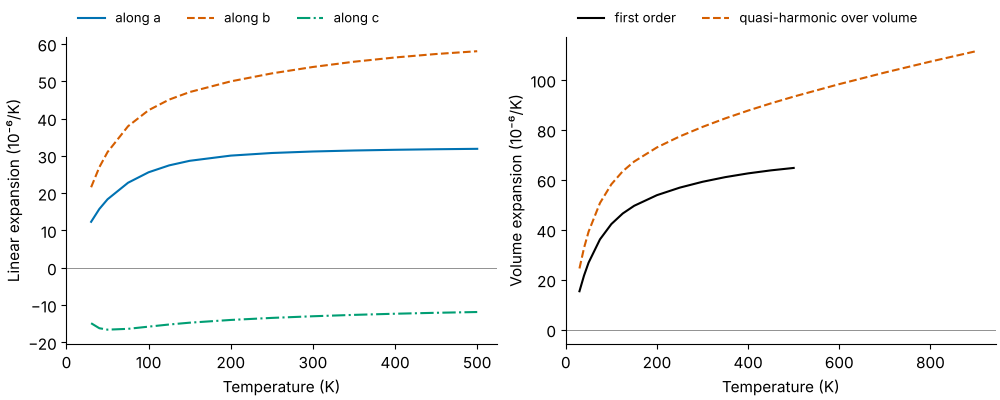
The coefficients of thermal expansion of S25, along the conventional cell's axes to first order (left) and of its volume (right). The first-order curves end before the strain from warming passes 1.7% in the mean or 3% in one direction. The quasi-harmonic curve ends where its least free energy leaves the volumes in the fit, or at 1,000 K.

#### The quasi-harmonic approximation over volume

At each of these volumes the cell's shape and the atoms were relaxed in the static potential, and the phonons were calculated again. Energies are in meV per atom, the static one being measured from the static minimum.

| Change (%) | Volume (Å³/atom) | Static energy | Static pressure (GPa) | Lowest mode (THz) | Mean (THz) | Phonons' free energy at 0 K | 300 K | 600 K | 900 K | In the fit |
| --- | --- | --- | --- | --- | --- | --- | --- | --- | --- | --- |
| −3.5 | 15.371 | 1.70 | 1.023 | 0.09i | 15.903 | 98.65 | 51.28 | −58.62 | −203.00 | yes |
| −2.0 | 15.610 | 0.53 | 0.548 | 0.10i | 15.835 | 98.24 | 50.17 | −60.70 | −206.10 | yes |
| −1.0 | 15.769 | 0.13 | 0.264 | 0.12i | 15.790 | 97.96 | 49.37 | −62.21 | −208.35 | yes |
| 0.0 | 15.928 | 0.00 | 0.000 | 0.12i | 15.754 | 97.73 | 48.83 | −63.22 | −209.87 | yes |
| 1.0 | 16.088 | 0.12 | −0.248 | 0.12i | 15.716 | 97.49 | 48.16 | −64.50 | −211.78 | yes |
| 2.0 | 16.247 | 0.49 | −0.478 | 0.16i | 15.678 | 97.26 | 47.54 | −65.66 | −213.50 | yes |
| 3.5 | 16.486 | 1.34 | −0.723 | 0.14i | 15.639 | 97.02 | 46.82 | −67.02 | −215.56 | yes |
| 5.0 | 16.725 | 2.60 | −0.969 | 0.15i | 15.594 | 96.74 | 45.98 | −68.62 | −217.96 | yes |
| 7.0 | 17.043 | 4.82 | −1.253 | 0.16i | 15.534 | 96.37 | 44.74 | −71.01 | −221.53 | yes |
| 9.5 | 17.441 | 8.30 | −1.533 | 0.17i | 15.467 | 95.95 | 43.39 | −73.57 | −225.37 | yes |

Modes that are imaginary or under 0.1 THz are left out of the sums, and take their entropy with them. So the fit uses the longest run of volumes round the static one in which a real lowest mode keeps a third of its frequency, the share that is left out changes by under 0.05%, the cell relaxed, and the results lie on smooth curves.

The static energy is fitted by a third-order Birch–Murnaghan curve, which gives the calculated pressures within 0.04 GPa, and the phonons' free energy by a parabola, which misses it at 300 K by at most 0.135 meV per atom. Their sum F is least at the equilibrium volume. There B = V·∂²F/∂V², α = (∂s/∂V)/B with s the entropy, and Cp = Cv + T·V·B·α².

| T (K) | Volume (Å³/atom) | B (GPa) | α volume (10⁻⁶/K) | The same to first order | Cp (J/(K mol of atoms)) |
| --- | --- | --- | --- | --- | --- |
| 0 | 16.0852 | 23.6 | 0.0 | 0.0 | 0.000 |
| 50 | 16.1007 | 23.4 | 39.2 | 26.8 | 7.286 |
| 75 | 16.1188 | 23.2 | 50.7 | 36.2 | 9.813 |
| 100 | 16.1411 | 23.0 | 58.2 | 42.3 | 11.684 |
| 125 | 16.1654 | 22.7 | 63.5 | 46.5 | 13.195 |
| 150 | 16.1923 | 22.5 | 67.3 | 49.6 | 14.452 |
| 200 | 16.2493 | 21.9 | 73.0 | 53.9 | 16.422 |
| 250 | 16.3104 | 21.4 | 77.4 | 56.9 | 17.903 |
| 300 | 16.3751 | 20.9 | 81.2 | 59.2 | 19.060 |
| 350 | 16.4434 | 20.4 | 84.6 | 61.1 | 19.983 |
| 400 | 16.5143 | 19.9 | 87.8 | 62.6 | 20.732 |
| 450 | 16.5884 | 19.4 | 90.6 | 63.8 | 21.349 |
| 500 | 16.6650 | 18.8 | 93.4 | 64.8 | 21.868 |
| 600 | 16.8255 | 17.8 | 98.4 | none | 22.700 |
| 700 | 16.9958 | 16.8 | 103.0 | none | 23.360 |
| 800 | 17.1754 | 15.8 | 107.4 | none | 23.919 |
| 900 | 17.3644 | 14.9 | 111.5 | none | 24.415 |

By 1000 K the least free energy has left the volumes in the fit, and no value is given.

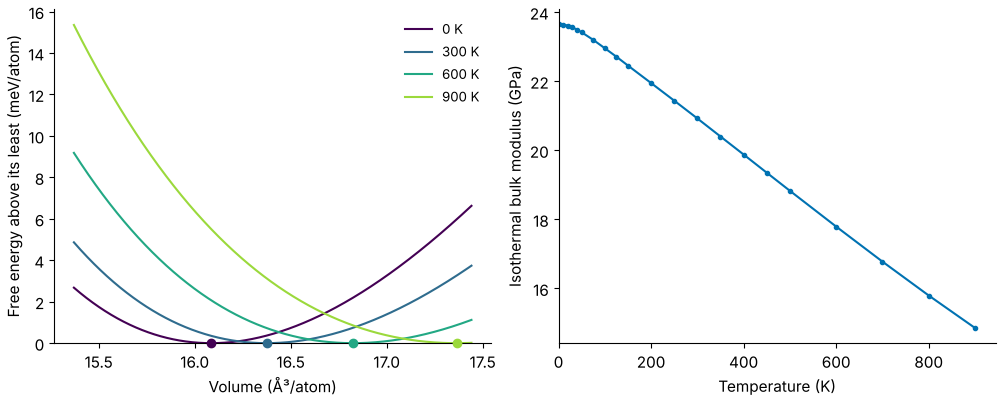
The fitted quasi-harmonic free energy of S25 against volume, each curve measured from its own lowest value, with a dot on each minimum that lies inside the range (left). The bulk modulus is the curvature at the minimum (right).

#### Error bars

A repeat of S25 in a supercell of 1200 atoms had atoms that moved by 0.19 Å under one sign of the zz strain and 0.03 Å under the other, and so fell into another minimum, so it gives no value, and the results are sensitive to those settings.

The fit over volume was repeated without an outer volume.

| Fit | B (GPa) | α volume (10⁻⁶/K) |
| --- | --- | --- |
| All volumes | 20.92 | 81.22 |
| Without the smallest | 20.28 | 82.33 |
| Without the largest | 21.46 | 77.95 |

| Value | Source | Arithmetic | Change |
| --- | --- | --- | --- |
| Volume expansion, first order (10⁻⁶/K) | the two theories | 81.22 − 59.24 | 21.98 |
| Volume expansion, quasi-harmonic over volume (10⁻⁶/K) | the two theories | 59.24 − 81.22 | −21.98 |
| Volume expansion, quasi-harmonic over volume (10⁻⁶/K) | the fit's range | 77.95 − 81.22 | −3.27 |
| Grüneisen parameter, αBV/Cv | the two theories | 21.98 × 0.0131, which is BV/Cv in 10⁶ K | 0.29 |
| Cp (J/(K mol of atoms)) | the expansion's bar | 2 × 21.98/106.64 × 0.41, which is Cp − Cv; 106.64 is the sum of the principal expansions without their signs | 0.17 |
| Bulk modulus, quasi-harmonic over volume (GPa) | the fit's range | 20.28 − 20.92 | −0.64 |

A value's bar is the root of the sum of the squares of its changes, and at least one in the last place that is printed.

### The polymorph's values

| At 300 K | Value | Error bar | The bar covers |
| --- | --- | --- | --- |
| Volume expansion, first order (10⁻⁶/K) | 59.2 | ±22.0 | the two theories |
| Volume expansion, quasi-harmonic over volume (10⁻⁶/K) | 81.2 | ±22.2 | the two theories; the fit's range |
| Grüneisen parameter, αBV/Cv | 0.77 | ±0.29 | the two theories |
| Cp (J/(K mol of atoms)) | 18.98 | ±0.17 | the expansion's bar |
| Vibrational entropy (J/(K mol of atoms)) | 28.40 | not calculated | nothing |
| Static bulk modulus (GPa) | 25.3 | not calculated | nothing |
| Bulk modulus, quasi-harmonic over volume (GPa) | 20.9 | ±0.6 | the fit's range |
| Cp (J/(g K)) | 0.265 | ±0.002 | the expansion's bar |
| Debye temperature of the hot limit, from the mean square frequency (K) | 1855 | not calculated | nothing |

The linear expansion of S25 at 300 K, to first order and in 10⁻⁶/K, is:

| Run | Along a | Along b | Along c | Least principal value | Middle | Greatest |
| --- | --- | --- | --- | --- | --- | --- |
| Main | 31.2 | 53.8 | −13.0 | −23.7 | 24.0 | 59.0 |

As a test, six supercells were drawn from the harmonic phonons' own distribution of displacements, with zero-point motion. This is the rms force that the harmonic constants miss in them, as a share of the whole, at the first of 100, 300 and 600 K where it passes 40%. The test's supercell is smaller than the phonons', and has harmonic constants of its own. A large share need not shift an element's mean frequency much.

| T (K) | All atoms of S25 | H | O | K | Au | Pb |
| --- | --- | --- | --- | --- | --- | --- |
| 100 | 46% | 48% | 45% | 31% | 18% | 27% |

No bar covers anharmonicity beyond the quasi-harmonic level or the functional's error. A repeat of S25 in a supercell of 1200 atoms had atoms that moved by 0.19 Å under one sign of the zz strain and 0.03 Å under the other, and so fell into another minimum, so it gives no value, and the results are sensitive to those settings. With the force constants interpolated between the supercell's own wave vectors, S25 has imaginary modes down to 0.19i THz, which are left out of any sum that meets them. At q = (0, 1/8, 1/8) in the conventional cell's reciprocal axes, interpolation gives 0.19i THz, and a supercell that holds that wave vector gives 0.20 THz. So that mode is an artefact of the interpolation. In S25 46% of the rms force at 100 K isn't harmonic, so its values at that temperature and above are rough. No separate long-range electric term is added to the phonons, so the splitting of longitudinal from transverse optical modes is missing at Γ and rough near it. Values above room temperature assume that the phase survives.



## Thermal conductivity of the lattice of polymorph S25

The phonons here are calculated in the learned interatomic potential that was used for the structure search.

Phonons carry heat in two ways. Each mode travels as a particle until it is scattered, which gives κ = Σ c·v·v·τ/V from its heat capacity c, group velocity v and lifetime τ. Where branches lie closer together than their widths, heat also passes between them like a wave. That second part, the coherence, comes from the terms of the Green–Kubo formula that join two different branches at one wave vector, each weighted by a Lorentzian of their difference in frequency with the sum of their widths. It is negligible in simple crystals, but its share grows with temperature, and it can dominate in large or soft cells. Both need the modes' widths, and so the cubic part of the energy.

### Polymorph S25

The structure (40 atoms in the primitive cell) is at rest in the potential, and its harmonic constants come from a supercell of 2520 atoms.

#### How anharmonic it is

Six supercells were drawn at each temperature from the harmonic phonons' own distribution of displacements, with zero-point motion and without modes under 0.3 THz. The measure is the rms of the force that the harmonic constants miss, over the rms of the whole force. The test's supercell is smaller than the phonons', and has harmonic constants of its own. Perturbation theory is taken here to be rough where that passes 0.4.

| T (K) | All atoms | H | O | K | Au | Pb |
| --- | --- | --- | --- | --- | --- | --- |
| 100 | 0.459 | 0.482 | 0.454 | 0.310 | 0.183 | 0.266 |
| 300 | 0.510 | 0.531 | 0.513 | 0.450 | 0.255 | 0.395 |
| 600 | 0.630 | 0.656 | 0.635 | 0.676 | 0.322 | 0.594 |

#### Third-order force constants

Each atom of the primitive cell was moved by ±0.03 Å along each axis, together with each atom within 5.67 Å of it, in a supercell of 120 atoms. That took 70,992 supercells. From the force F on a third atom, Φ = −[F(+,+) − F(+,−) − F(−,+) + F(−,−)]/(4h²), where h is the step. The constants were kept for the 50,638 ordered sets of three atoms, the first in the primitive cell, that all lie within that range of one another. They should not depend on the order of the three, and averaging over the orders changed them by 0.40%. They should also sum to zero over any one atom, since moving the whole crystal costs nothing. The cut-off breaks that rule slightly, and restoring it changed them by 0.30%.

#### Widths

A mode decays into two others, or merges with one, at a rate given by the golden rule, and its width is that rate over 2π. The sum runs over a mesh of 120 wave vectors, of which 62 are distinct, with tetrahedra for the conservation of energy. Natural isotopes add a width that doesn't depend on temperature. Widths here are full widths in THz, and a lifetime is τ = 1/(2π × width). These are the optical modes at Γ. The rule fails for a mode that is wider than its frequency, and overstates the isotopes' width in a flat branch. No separate long-range electric term is added to the phonons, so the splitting of longitudinal from transverse optical modes is missing at Γ and rough near it.

| Mode | THz | Width at 100 K | 300 K | 600 K | From isotopes | Lifetime at 300 K (ps) |
| --- | --- | --- | --- | --- | --- | --- |
| 4 | 0.82 | 0.2003 | 0.6343 | overdamped | 0.0000 | 0.251 |
| 5 | 1.02 | 0.0659 | 0.2091 | 0.4214 | 0.0000 | 0.761 |
| 6 | 1.08 | 0.0603 | 0.1944 | 0.3924 | 0.0000 | 0.819 |
| 7 | 1.16 | 0.0344 | 0.1178 | 0.2431 | 0.0000 | 1.35 |
| 8 | 1.28 | 0.0174 | 0.0596 | 0.1225 | 0.0000 | 2.67 |
| 9 | 1.31 | 0.0762 | 0.2381 | 0.4792 | 0.0000 | 0.668 |
| 10 | 1.37 | 0.0125 | 0.0436 | 0.0896 | 0.0000 | 3.65 |
| 11 | 1.38 | 0.0155 | 0.0509 | 0.1037 | 0.0000 | 3.13 |
| 12 | 1.46 | 0.1118 | 0.3435 | 0.6904 | 0.0000 | 0.463 |
| 13 | 1.54 | 0.0857 | 0.2652 | 0.5334 | 0.0000 | 0.600 |
| 14 | 1.56 | 0.0326 | 0.1028 | 0.2075 | 0.0000 | 1.55 |
| 15 | 1.60 | 0.0478 | 0.1567 | 0.3173 | 0.0000 | 1.02 |
| 16 | 1.71 | 0.0769 | 0.2379 | 0.4782 | 0.0000 | 0.669 |
| 17 | 1.74 | 0.0642 | 0.2040 | 0.4118 | 0.0000 | 0.780 |
| 18 | 1.78 | 0.0769 | 0.2390 | 0.4809 | 0.0000 | 0.666 |
| 19 | 1.86 | 0.0665 | 0.2241 | 0.4570 | 0.0000 | 0.710 |
| 20 | 2.01 | 0.0302 | 0.1001 | 0.2031 | 0.0001 | 1.59 |
| 21 | 2.02 | 0.0534 | 0.1764 | 0.3583 | 0.0001 | 0.902 |
| 22 | 2.06 | 0.0348 | 0.1163 | 0.2369 | 0.0001 | 1.37 |
| 23 | 2.11 | 0.0406 | 0.1328 | 0.2699 | 0.0001 | 1.20 |
| 24 | 2.14 | 0.0524 | 0.1684 | 0.3413 | 0.0001 | 0.945 |
| 25 | 2.18 | 0.0499 | 0.1661 | 0.3386 | 0.0000 | 0.958 |
| 26 | 2.20 | 0.0490 | 0.1599 | 0.3247 | 0.0000 | 0.995 |
| 27 | 2.28 | 0.0321 | 0.1096 | 0.2254 | 0.0001 | 1.45 |
| 28 | 2.36 | 0.0515 | 0.1680 | 0.3420 | 0.0001 | 0.947 |
| 29 | 2.38 | 0.0324 | 0.1052 | 0.2132 | 0.0000 | 1.51 |
| 30 | 2.44 | 0.0279 | 0.0936 | 0.1907 | 0.0001 | 1.70 |
| 31 | 2.52 | 0.0705 | 0.2299 | 0.4652 | 0.0010 | 0.689 |
| 32 | 2.58 | 0.0695 | 0.2253 | 0.4560 | 0.0003 | 0.705 |
| 33 | 2.78 | 0.0523 | 0.1684 | 0.3417 | 0.0018 | 0.935 |
| 34 | 2.84 | 0.1018 | 0.3337 | 0.6807 | 0.0008 | 0.476 |
| 35 | 2.93 | 0.0933 | 0.2964 | 0.5984 | 0.0002 | 0.537 |
| 36 | 2.98 | 0.0541 | 0.1770 | 0.3584 | 0.0010 | 0.894 |
| 37 | 3.05 | 0.1019 | 0.3222 | 0.6497 | 0.0011 | 0.492 |
| 38 | 3.08 | 0.0731 | 0.2366 | 0.4796 | 0.0010 | 0.670 |
| 39 | 3.19 | 0.0693 | 0.2164 | 0.4363 | 0.0028 | 0.726 |
| 40 | 3.33 | 0.0856 | 0.2611 | 0.5243 | 0.0026 | 0.604 |
| 41 | 3.39 | 0.0866 | 0.2643 | 0.5370 | 0.0010 | 0.600 |
| 42 | 3.45 | 0.1038 | 0.3238 | 0.6544 | 0.0002 | 0.491 |
| 43 | 3.65 | 0.0987 | 0.3103 | 0.6270 | 0.0028 | 0.508 |
| 44 | 3.73 | 0.0756 | 0.2336 | 0.4708 | 0.0004 | 0.680 |
| 45 | 3.84 | 0.1074 | 0.3365 | 0.6780 | 0.0016 | 0.471 |
| 46 | 3.93 | 0.0845 | 0.2677 | 0.5410 | 0.0005 | 0.593 |
| 47 | 3.98 | 0.0850 | 0.2785 | 0.5655 | 0.0010 | 0.569 |
| 48 | 4.09 | 0.1217 | 0.3708 | 0.7449 | 0.0017 | 0.427 |
| 49 | 4.27 | 0.1225 | 0.3674 | 0.7369 | 0.0006 | 0.432 |
| 50 | 4.55 | 0.0986 | 0.3206 | 0.6538 | 0.0007 | 0.495 |
| 51 | 4.70 | 0.1329 | 0.4109 | 0.8399 | 0.0006 | 0.387 |
| 52 | 4.81 | 0.1717 | 0.5350 | 1.0795 | 0.0002 | 0.297 |
| 53 | 4.96 | 0.1530 | 0.4808 | 0.9784 | 0.0006 | 0.331 |
| 54 | 5.00 | 0.1492 | 0.4623 | 0.9326 | 0.0007 | 0.344 |
| 55 | 5.10 | 0.2793 | 0.8914 | 1.8042 | 0.0003 | 0.178 |
| 56 | 5.18 | 0.1524 | 0.4771 | 0.9633 | 0.0005 | 0.333 |
| 57 | 5.38 | 0.1423 | 0.4273 | 0.8589 | 0.0006 | 0.372 |
| 58 | 5.45 | 0.2007 | 0.6049 | 1.2157 | 0.0005 | 0.263 |
| 59 | 5.95 | 0.2077 | 0.6447 | 1.3040 | 0.0004 | 0.247 |
| 60 | 6.56 | 0.2182 | 0.6658 | 1.3505 | 0.0005 | 0.239 |
| 61 | 7.01 | 0.2265 | 0.6719 | 1.3510 | 0.0015 | 0.236 |
| 62 | 7.50 | 0.2331 | 0.7236 | 1.4688 | 0.0009 | 0.220 |
| 63 | 7.59 | 0.1828 | 0.5610 | 1.1359 | 0.0003 | 0.284 |
| 64 | 8.10 | 0.2719 | 0.7922 | 1.5898 | 0.0014 | 0.201 |
| 65 | 8.25 | 0.2898 | 0.8333 | 1.6781 | 0.0019 | 0.191 |
| 66 | 8.61 | 0.2297 | 0.7031 | 1.4194 | 0.0009 | 0.226 |
| 67 | 8.85 | 0.2389 | 0.7520 | 1.5215 | 0.0012 | 0.211 |
| 68 | 9.17 | 0.1395 | 0.4521 | 0.9194 | 0.0059 | 0.348 |
| 69 | 9.23 | 0.1407 | 0.4571 | 0.9291 | 0.0011 | 0.347 |
| 70 | 9.54 | 0.2826 | 0.7964 | 1.5960 | 0.0022 | 0.199 |
| 71 | 9.63 | 0.2849 | 0.8795 | 1.7726 | 0.0012 | 0.181 |
| 72 | 9.97 | 0.1158 | 0.3146 | 0.6265 | 0.0015 | 0.504 |
| 73 | 10.19 | 0.3206 | 0.9704 | 1.9519 | 0.0017 | 0.164 |
| 74 | 10.28 | 0.1340 | 0.3577 | 0.7102 | 0.0046 | 0.439 |
| 75 | 10.61 | 0.1531 | 0.4402 | 0.8803 | 0.0037 | 0.359 |
| 76 | 10.88 | 0.2998 | 0.8520 | 1.7011 | 0.0025 | 0.186 |
| 77 | 10.97 | 0.3122 | 0.9081 | 1.8203 | 0.0006 | 0.175 |
| 78 | 11.11 | 0.2072 | 0.6260 | 1.2658 | 0.0018 | 0.253 |
| 79 | 11.33 | 0.1707 | 0.4788 | 0.9566 | 0.0009 | 0.332 |
| 80 | 11.41 | 0.2204 | 0.6194 | 1.2403 | 0.0082 | 0.254 |
| 81 | 11.51 | 0.2096 | 0.5177 | 1.0159 | 0.0010 | 0.307 |
| 82 | 11.81 | 0.1925 | 0.4586 | 0.8948 | 0.0035 | 0.344 |
| 83 | 12.32 | 0.4259 | 1.0508 | 2.0517 | 0.0019 | 0.151 |
| 84 | 12.43 | 0.3778 | 0.9304 | 1.8165 | 0.0027 | 0.171 |
| 85 | 13.10 | 0.2674 | 0.6633 | 1.2960 | 0.0000 | 0.240 |
| 86 | 13.30 | 0.2602 | 0.6238 | 1.2117 | 0.0066 | 0.252 |
| 87 | 14.13 | 0.1714 | 0.3922 | 0.7576 | 0.0189 | 0.387 |
| 88 | 14.16 | 0.1646 | 0.3717 | 0.7164 | 0.0215 | 0.405 |
| 89 | 15.71 | 0.1226 | 0.2421 | 0.4549 | 0.0184 | 0.611 |
| 90 | 15.84 | 0.1253 | 0.2476 | 0.4658 | 0.0630 | 0.512 |
| 91 | 15.93 | 0.1413 | 0.2748 | 0.5145 | 0.0285 | 0.525 |
| 92 | 15.94 | 0.0997 | 0.2002 | 0.3777 | 0.0199 | 0.723 |
| 93 | 16.15 | 0.0942 | 0.1793 | 0.3363 | 0.0116 | 0.833 |
| 94 | 16.27 | 0.1349 | 0.2375 | 0.4395 | 0.0213 | 0.615 |
| 95 | 16.36 | 0.1038 | 0.1841 | 0.3427 | 0.0177 | 0.789 |
| 96 | 16.66 | 0.1345 | 0.2318 | 0.4255 | 0.0113 | 0.655 |
| 97 | 22.38 | 0.1064 | 0.4285 | 0.9325 | the rule fails | none |
| 98 | 22.51 | 0.0842 | 0.2957 | 0.6416 | 0.5036 | 0.199 |
| 99 | 24.44 | 0.3811 | 1.4598 | 3.0794 | 0.2465 | 0.0933 |
| 100 | 25.32 | 0.6155 | 1.9482 | 4.0061 | 0.0000 | 0.0817 |
| 101 | 25.76 | 0.6829 | 2.1063 | 4.2893 | 0.0000 | 0.0756 |
| 102 | 26.02 | 0.3944 | 1.2678 | 2.6107 | 0.1709 | 0.111 |
| 103 | 26.65 | 0.5650 | 1.6584 | 3.3288 | the rule fails | none |
| 104 | 27.27 | 0.9584 | 2.7634 | 5.5359 | 0.5094 | 0.0486 |
| 105 | 28.09 | 0.9526 | 2.4472 | 4.7946 | 0.0956 | 0.0626 |
| 106 | 28.53 | 0.3595 | 0.8400 | 1.6098 | 0.4888 | 0.120 |
| 107 | 29.13 | 0.7897 | 2.1428 | 4.2369 | the rule fails | none |
| 108 | 30.33 | 1.1112 | 2.4112 | 4.5203 | 0.3454 | 0.0577 |
| 109 | 32.60 | 0.3125 | 0.7076 | 1.3413 | 0.0000 | 0.225 |
| 110 | 32.78 | 0.4209 | 0.7338 | 1.2925 | 0.0995 | 0.191 |
| 111 | 33.48 | 0.2293 | 0.4788 | 0.8889 | 0.0853 | 0.282 |
| 112 | 34.36 | 0.3175 | 0.6647 | 1.2264 | 0.2490 | 0.174 |
| 113 | 101.11 | 0.1856 | 0.7521 | 1.6191 | the rule fails | none |
| 114 | 102.66 | 0.4983 | 1.3452 | 2.6323 | the rule fails | none |
| 115 | 104.05 | 0.4740 | 1.4461 | 2.9251 | the rule fails | none |
| 116 | 105.32 | 0.1717 | 0.4148 | 0.7863 | the rule fails | none |
| 117 | 106.24 | 0.0743 | 0.2203 | 0.4459 | the rule fails | none |
| 118 | 106.36 | 0.1612 | 0.4260 | 0.8349 | the rule fails | none |
| 119 | 108.05 | 0.0938 | 0.2172 | 0.4057 | the rule fails | none |
| 120 | 108.61 | 0.1010 | 0.2217 | 0.4075 | the rule fails | none |

Over the whole mesh at 300 K, with the branches numbered by frequency and the means weighted by heat capacity:

| Branch | Mean THz | Heat capacity (kJ/(m³ K)) | Mean speed (km/s) | Mean width (THz) | Particle conductivity (mW/(m K)) |
| --- | --- | --- | --- | --- | --- |
| 1 | 0.55 | 21.5 | 0.966 | 0.0477 | 72.6 |
| 2 | 0.67 | 21.5 | 0.905 | 0.0556 | 56.6 |
| 3 | 0.81 | 21.5 | 0.710 | 0.1008 | 31.8 |
| 4 | 0.91 | 21.6 | 0.480 | 0.0779 | 8.6 |
| 5 | 1.00 | 21.6 | 0.425 | 0.0820 | 5.5 |
| 6 | 1.07 | 21.6 | 0.425 | 0.0783 | 4.0 |
| 7 | 1.14 | 21.6 | 0.306 | 0.0750 | 2.0 |
| 8 | 1.20 | 21.6 | 0.305 | 0.0758 | 2.0 |
| 9 | 1.29 | 21.6 | 0.361 | 0.0784 | 2.5 |
| 10 | 1.35 | 21.6 | 0.345 | 0.0846 | 2.2 |
| 11 | 1.41 | 21.6 | 0.344 | 0.1093 | 2.0 |
| 12 | 1.47 | 21.6 | 0.345 | 0.0848 | 2.3 |
| 13 | 1.54 | 21.6 | 0.315 | 0.1112 | 1.7 |
| 14 | 1.60 | 21.6 | 0.281 | 0.1080 | 1.1 |
| 15 | 1.65 | 21.5 | 0.289 | 0.1026 | 1.3 |
| 16 | 1.70 | 21.5 | 0.305 | 0.1139 | 1.4 |
| 17 | 1.76 | 21.5 | 0.323 | 0.1158 | 1.3 |
| 18 | 1.83 | 21.5 | 0.340 | 0.1201 | 1.6 |
| 19 | 1.91 | 21.5 | 0.358 | 0.1246 | 1.6 |
| 20 | 1.97 | 21.5 | 0.339 | 0.1255 | 1.5 |
| 21 | 2.04 | 21.5 | 0.252 | 0.1210 | 0.8 |
| 22 | 2.09 | 21.5 | 0.275 | 0.1238 | 0.9 |
| 23 | 2.14 | 21.5 | 0.281 | 0.1185 | 1.0 |
| 24 | 2.20 | 21.4 | 0.237 | 0.1193 | 0.7 |
| 25 | 2.25 | 21.4 | 0.278 | 0.1249 | 0.9 |
| 26 | 2.31 | 21.4 | 0.269 | 0.1241 | 0.8 |
| 27 | 2.36 | 21.4 | 0.248 | 0.1143 | 0.8 |
| 28 | 2.41 | 21.4 | 0.233 | 0.1274 | 0.6 |
| 29 | 2.46 | 21.4 | 0.267 | 0.1422 | 0.7 |
| 30 | 2.53 | 21.4 | 0.241 | 0.1813 | 0.5 |
| 31 | 2.62 | 21.4 | 0.254 | 0.2124 | 0.5 |
| 32 | 2.69 | 21.3 | 0.468 | 0.2349 | 1.3 |
| 33 | 2.79 | 21.3 | 0.335 | 0.2433 | 0.8 |
| 34 | 2.87 | 21.3 | 0.310 | 0.2577 | 0.6 |
| 35 | 2.97 | 21.3 | 0.294 | 0.2467 | 0.5 |
| 36 | 3.05 | 21.2 | 0.286 | 0.2381 | 0.5 |
| 37 | 3.14 | 21.2 | 0.296 | 0.2486 | 0.5 |
| 38 | 3.19 | 21.2 | 0.271 | 0.2460 | 0.4 |
| 39 | 3.25 | 21.2 | 0.253 | 0.2620 | 0.4 |
| 40 | 3.34 | 21.2 | 0.325 | 0.2621 | 0.6 |
| 41 | 3.42 | 21.1 | 0.327 | 0.2681 | 0.6 |
| 42 | 3.53 | 21.1 | 0.409 | 0.2681 | 0.9 |
| 43 | 3.64 | 21.1 | 0.359 | 0.3012 | 0.6 |
| 44 | 3.76 | 21.0 | 0.288 | 0.2939 | 0.4 |
| 45 | 3.84 | 21.0 | 0.340 | 0.3127 | 0.6 |
| 46 | 3.94 | 21.0 | 0.449 | 0.3088 | 1.2 |
| 47 | 4.05 | 20.9 | 0.442 | 0.3333 | 1.2 |
| 48 | 4.16 | 20.9 | 0.450 | 0.3638 | 1.2 |
| 49 | 4.32 | 20.8 | 0.263 | 0.3055 | 0.3 |
| 50 | 4.50 | 20.8 | 0.345 | 0.3574 | 0.6 |
| 51 | 4.64 | 20.7 | 0.364 | 0.3811 | 0.5 |
| 52 | 4.80 | 20.6 | 0.275 | 0.4548 | 0.2 |
| 53 | 5.01 | 20.5 | 0.376 | 0.4676 | 0.4 |
| 54 | 5.13 | 20.5 | 0.300 | 0.4971 | 0.3 |
| 55 | 5.28 | 20.4 | 0.418 | 0.5115 | 0.4 |
| 56 | 5.47 | 20.3 | 0.865 | 0.5715 | 2.1 |
| 57 | 5.70 | 20.2 | 1.257 | 0.6516 | 4.2 |
| 58 | 5.94 | 20.1 | 2.062 | 0.7080 | 10.1 |
| 59 | 6.33 | 19.9 | 0.949 | 0.7401 | 2.4 |
| 60 | 6.73 | 19.7 | 1.390 | 0.8024 | 5.0 |
| 61 | 7.08 | 19.5 | 0.829 | 0.7479 | 2.6 |
| 62 | 7.45 | 19.3 | 0.745 | 0.8382 | 1.0 |
| 63 | 7.82 | 19.1 | 0.537 | 0.5940 | 0.7 |
| 64 | 8.02 | 18.9 | 0.359 | 0.6523 | 0.2 |
| 65 | 8.23 | 18.8 | 0.453 | 0.7712 | 0.4 |
| 66 | 8.50 | 18.6 | 0.529 | 0.7651 | 0.5 |
| 67 | 8.78 | 18.4 | 0.770 | 0.7497 | 1.2 |
| 68 | 9.12 | 18.2 | 0.462 | 0.6875 | 0.4 |
| 69 | 9.35 | 18.0 | 0.648 | 0.6316 | 0.8 |
| 70 | 9.54 | 17.9 | 0.611 | 0.7535 | 0.6 |
| 71 | 9.70 | 17.8 | 0.595 | 0.8551 | 0.5 |
| 72 | 9.97 | 17.6 | 0.532 | 0.7468 | 0.6 |
| 73 | 10.18 | 17.5 | 0.535 | 0.5687 | 0.9 |
| 74 | 10.35 | 17.3 | 0.548 | 0.5591 | 0.9 |
| 75 | 10.57 | 17.2 | 0.674 | 0.6310 | 0.8 |
| 76 | 10.88 | 16.9 | 0.539 | 0.7261 | 0.7 |
| 77 | 11.09 | 16.8 | 0.465 | 0.6923 | 0.4 |
| 78 | 11.25 | 16.7 | 0.451 | 0.6080 | 0.5 |
| 79 | 11.38 | 16.6 | 0.289 | 0.5773 | 0.2 |
| 80 | 11.46 | 16.5 | 0.336 | 0.6014 | 0.3 |
| 81 | 11.66 | 16.3 | 0.625 | 0.5844 | 0.8 |
| 82 | 11.96 | 16.1 | 1.046 | 0.6551 | 2.0 |
| 83 | 12.35 | 15.8 | 0.788 | 0.7044 | 1.1 |
| 84 | 12.55 | 15.7 | 0.654 | 0.8133 | 0.7 |
| 85 | 13.37 | 15.0 | 0.723 | 0.6034 | 0.8 |
| 86 | 13.52 | 14.9 | 0.805 | 0.5681 | 1.4 |
| 87 | 14.20 | 14.3 | 0.443 | 0.4137 | 0.4 |
| 88 | 14.30 | 14.3 | 0.702 | 0.3993 | 1.3 |
| 89 | 15.68 | 13.1 | 0.099 | 0.3086 | 0.0 |
| 90 | 15.83 | 13.0 | 0.145 | 0.2647 | 0.1 |
| 91 | 15.98 | 12.9 | 0.290 | 0.2706 | 0.3 |
| 92 | 16.12 | 12.8 | 0.484 | 0.2316 | 1.2 |
| 93 | 16.28 | 12.7 | 0.361 | 0.2140 | 0.5 |
| 94 | 16.37 | 12.6 | 0.485 | 0.1935 | 1.1 |
| 95 | 16.56 | 12.5 | 0.534 | 0.2163 | 1.2 |
| 96 | 16.81 | 12.3 | 0.803 | 0.2462 | 2.2 |
| 97 | 22.40 | 8.2 | 0.103 | the rule fails | 0.0 |
| 98 | 22.55 | 8.1 | 0.188 | 0.8505 | 0.0 |
| 99 | 24.46 | 6.9 | 0.080 | 2.6299 | 0.0 |
| 100 | 25.40 | 6.4 | 0.217 | 1.9177 | 0.0 |
| 101 | 25.80 | 6.1 | 0.188 | 2.4401 | 0.0 |
| 102 | 25.97 | 6.1 | 0.229 | 1.8101 | 0.0 |
| 103 | 26.63 | 5.7 | 0.172 | the rule fails | 0.0 |
| 104 | 27.25 | 5.4 | 0.165 | 3.2464 | 0.0 |
| 105 | 28.16 | 5.0 | 0.194 | 2.7313 | 0.0 |
| 106 | 28.55 | 4.8 | 0.114 | 1.9040 | 0.0 |
| 107 | 29.12 | 4.5 | 0.072 | the rule fails | 0.0 |
| 108 | 30.31 | 4.1 | 0.167 | 2.8259 | 0.0 |
| 109 | 32.57 | 3.2 | 0.075 | 1.9372 | 0.0 |
| 110 | 32.81 | 3.2 | 0.082 | 2.3556 | 0.0 |
| 111 | 33.64 | 2.9 | 0.511 | 0.9350 | 0.1 |
| 112 | 34.23 | 2.7 | 0.441 | 0.8535 | 0.1 |
| 113 | 101.18 | 0.0 | 0.288 | the rule fails | 0.0 |
| 114 | 102.64 | 0.0 | 0.229 | the rule fails | 0.0 |
| 115 | 104.09 | 0.0 | 0.129 | the rule fails | 0.0 |
| 116 | 105.36 | 0.0 | 0.167 | the rule fails | 0.0 |
| 117 | 106.26 | 0.0 | 0.044 | the rule fails | 0.0 |
| 118 | 106.39 | 0.0 | 0.097 | the rule fails | 0.0 |
| 119 | 108.07 | 0.0 | 0.074 | the rule fails | 0.0 |
| 120 | 108.62 | 0.0 | 0.073 | the rule fails | 0.0 |

The heat capacity comes to 1.94 MJ/(m³ K), and the last column to 0.280 W/(m K). The mean mode moves at 0.46 km/s and has a width of 0.42 THz, against a mean spacing between branches of 108.66/120 = 0.91 THz. Weighted by the particle conductivity, the median speed is 1.35 km/s, the median lifetime 4.9 ps and the median mean free path 5.0 nm.

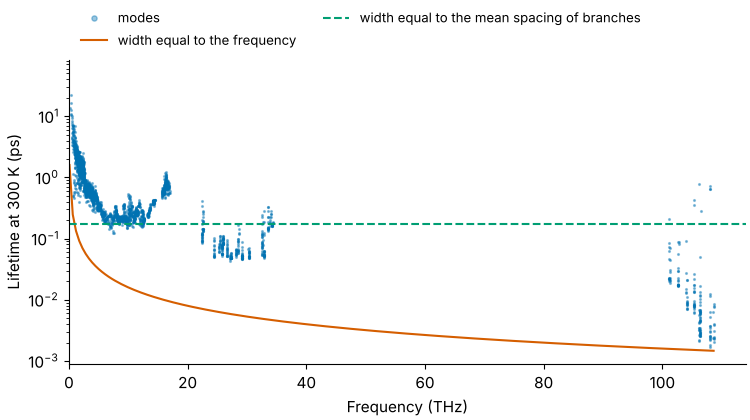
The lifetimes at 300 K of 2,500 modes of S25, picked at random from the mesh's distinct wave vectors. Modes below the dashed line overlap their neighbours, as do some above it where branches crowd. Below the solid line a mode would hardly oscillate, and none of those drawn lies there. The short lifetimes in flat branches from 22.4 THz up are probably artefacts of the rule for isotopes, which fails there.

#### The conductivity

Conductivities are in W/(m K). x, y and z are the Cartesian axes in which the conventional cell's unit vectors are a = (−1.000, 0.000, 0.001), b = (0.478, 0.878, 0.000), c = (−0.002, −0.048, −0.999).

| T (K) | xx | yy | zz | yz | xz | xy | Mean as particles | Mean between branches | Mean in total | Width ÷ frequency, capped at 100%, mean by heat capacity |
| --- | --- | --- | --- | --- | --- | --- | --- | --- | --- | --- |
| 50 | 1.705 | 1.616 | 2.371 | 0.059 | 0.133 | −0.131 | 1.712 | 0.186 | 1.897 | 1.0% |
| 100 | 0.976 | 0.885 | 1.590 | 0.003 | 0.130 | −0.052 | 0.791 | 0.359 | 1.150 | 2.4% |
| 150 | 0.841 | 0.720 | 1.447 | −0.014 | 0.142 | −0.027 | 0.535 | 0.468 | 1.003 | 3.6% |
| 200 | 0.799 | 0.656 | 1.377 | −0.024 | 0.151 | −0.015 | 0.409 | 0.535 | 0.944 | 4.8% |
| 300 | 0.774 | 0.603 | 1.294 | −0.037 | 0.164 | −0.001 | 0.280 | 0.610 | 0.890 | 7.1% |
| 400 | 0.767 | 0.582 | 1.243 | −0.045 | 0.171 | 0.007 | 0.213 | 0.651 | 0.864 | 9.3% |
| 500 | 0.765 | 0.574 | 1.208 | −0.051 | 0.176 | 0.013 | 0.172 | 0.677 | 0.849 | 11.4% |
| 600 | 0.764 | 0.570 | 1.183 | −0.054 | 0.179 | 0.017 | 0.144 | 0.695 | 0.839 | 13.6% |
| 750 | 0.766 | 0.571 | 1.155 | −0.059 | 0.183 | 0.021 | 0.116 | 0.715 | 0.831 | 16.8% |
| 900 | 0.768 | 0.576 | 1.136 | −0.062 | 0.185 | 0.024 | 0.097 | 0.730 | 0.827 | 20.0% |

At 300 K the principal values are 0.601, 0.727 and 1.34, and the terms between branches give 69% of the mean. From 300 to 600 K the mean goes as T to the power −0.09, where particles with a classical heat capacity would give −1. The value at 50 K hangs on few modes, and is the least sure.

With the heat capacity C, the mean conductivity gives the diffusivity κ/C, which sets how fast a change of temperature spreads, and the effusivity √(κC), which sets how much heat a surface takes up.

| T (K) | κ (W/(m K)) | C (MJ/(m³ K)) | Diffusivity (mm²/s) | Effusivity (W √s/(m² K)) |
| --- | --- | --- | --- | --- |
| 100 | 1.15 | 1.20 | 0.956 | 1180 |
| 300 | 0.890 | 1.94 | 0.460 | 1310 |
| 600 | 0.839 | 2.25 | 0.373 | 1370 |

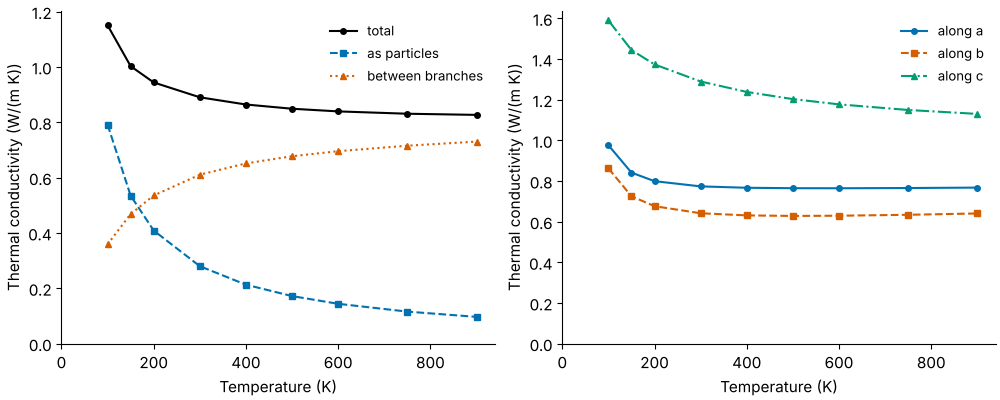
The lattice's thermal conductivity of S25, from the first run (on a mesh, with Lorentzian lines), as the mean over directions with its two parts (left), and in total along the conventional cell's axes (right).

#### Which phonons carry it

| Frequency (THz) | Particle conductivity at 300 K (mW/(m K)) |
| --- | --- |
| 0.00 to 5.43 | 226.8 |
| 5.43 to 10.87 | 35.8 |
| 10.87 to 16.30 | 12.4 |
| 16.30 to 21.73 | 4.5 |
| 21.73 to 27.17 | 0.1 |
| 27.17 to 32.60 | 0.0 |
| 32.60 to 38.03 | 0.1 |
| 38.03 to 43.47 | 0.0 |
| 43.47 to 48.90 | 0.0 |
| 48.90 to 54.33 | 0.0 |
| 54.33 to 59.77 | 0.0 |
| 59.77 to 65.20 | 0.0 |
| 65.20 to 70.64 | 0.0 |
| 70.64 to 76.07 | 0.0 |
| 76.07 to 81.50 | 0.0 |
| 81.50 to 86.94 | 0.0 |
| 86.94 to 92.37 | 0.0 |
| 92.37 to 97.80 | 0.0 |
| 97.80 to 103.24 | 0.0 |
| 103.24 to 108.67 | 0.0 |

| Mean free path up to (nm) | Share of the particle conductivity |
| --- | --- |
| 0.12 | 1.2% |
| 0.24 | 5.9% |
| 0.48 | 16.1% |
| 0.96 | 29.7% |
| 1.9 | 39.0% |
| 3.9 | 45.8% |
| 7.7 | 55.3% |
| 15 | 67.2% |
| 31 | 93.3% |

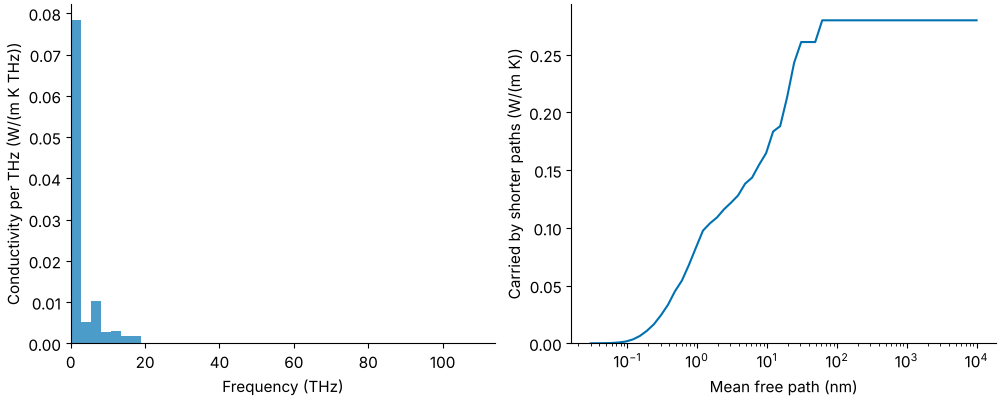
Which phonons of S25 carry the particle part of the conductivity at 300 K, by frequency (left) and accumulated over mean free path (right). Half of it comes from under 0.7 THz, and half from paths shorter than 5.0 nm.

Walls a distance L apart add a rate of about v/L to each mode. This is the mean conductivity with them, taking the terms between branches as unchanged, beside that of an isotopically pure crystal.

| T (K) | Large crystal | L = 10 nm | L = 30 nm | L = 100 nm | L = 1,000 nm | No isotopes |
| --- | --- | --- | --- | --- | --- | --- |
| 100 | 1.15 | 0.664 | 0.802 | 0.955 | 1.12 | 1.15 |
| 300 | 0.890 | 0.787 | 0.830 | 0.864 | 0.887 | 0.891 |
| 600 | 0.839 | 0.802 | 0.821 | 0.832 | 0.838 | 0.839 |

#### Convergence

At 300 K, as means over directions in W/(m K):

| Run | Wave vectors | Range of the constants (Å) | As particles | Between branches | Total |
| --- | --- | --- | --- | --- | --- |
| Main | 120 | 5.67 | 0.280 | 0.610 | 0.890 |
| Coarser mesh | 48 | 5.67 | 0.208 | 0.582 | 0.790 |
| Coarser mesh and shorter range | 48 | 4.65 | 0.210 | 0.582 | 0.792 |

The runs' differences give an error bar on the mean at 300 K. Where the finer mesh gives more, what a mesh misses is taken to go as its spacing.

| Source | Arithmetic | Change (W/(m K)) |
| --- | --- | --- |
| Mesh, carried on to an endless one | (0.890 − 0.790)/(∛(120/48) − 1) | 0.280 |
| Range of the constants | 0.792 − 0.790 | 0.002 |

The root of the sum of their squares is 0.280 W/(m K).

A finite mesh misses the longest sound waves, and relaxation times treat collisions that keep the crystal momentum as if they resisted the flow. Both tend to make the value too low, and leaving out four-phonon scattering and defects makes it too high.

### The polymorph's values

At 300 K the mean is 0.9 ± 0.3 W/(m K). That bar is the mean's alone, and covers the mesh and the range of the third-order constants, but those constants weren't tested against DFT for S25. It doesn't cover the harmonic supercell's size, four-phonon scattering, the shift of frequencies with temperature or defects, which may matter more.

At 300 K S25 conducts 0.773, 0.641 and 1.29 W/(m K) along its conventional axes a, b and c. Half of its particle part comes from mean free paths under 5.0 nm, and grains of 30 nm would bring the mean down to 0.830 W/(m K).

In S25 a coarser mesh changes the value at 300 K by −11%, so it isn't converged to better than that. With the force constants interpolated between the supercell's own wave vectors, S25 has imaginary modes down to 0.19i THz, which are left out of any sum that meets them. At q = (0, 1/8, 1/8) in the conventional cell's reciprocal axes, interpolation gives 0.19i THz, and a supercell that holds that wave vector gives 0.20 THz. So that mode is an artefact of the interpolation. In S25 46% of the rms force at 100 K isn't harmonic, so its values at that temperature and above are rough. No separate long-range electric term is added to the phonons, so the splitting of longitudinal from transverse optical modes is missing at Γ and rough near it. The values are for a perfect crystal, and assume that the phase survives at each temperature.

The terms between branches here have Lorentzian lines, which overstate the pairs of modes that lie far apart in frequency. A rough test took the modes as damped oscillators instead, with 16 wave vectors, a small supercell and the widths found before. At 300 K it lowers the mean conductivity of S25 by 6%, or 9% in the worst direction. So the values with Lorentzians are probably too high by about that much, which their bars don't cover.

## Inelastic neutron scattering of polymorph S25

The phonons here are calculated in the learned interatomic potential that was used for the structure search.

A neutron that creates a phonon loses that phonon's energy, so the scattering at each momentum transfer Q maps the spectrum. For one mode of angular frequency ω and eigenvector e, the strength is |Σ b·exp(−Q·U·Q/2)·(Q·e)/√m|²·(n + 1)·ħ/(2ω). Σ runs over the primitive cell's N atoms, b is the natural element's coherent scattering length in pymatgen's table, U the atom's mean square displacement, m its mass and n the mode's occupation. The dynamical matrix is taken at Q with the atoms' positions in its phases, so e already holds the phase factor through which the atoms interfere. S(Q, E) is the sum of the strengths in an energy bin, averaged over the directions of Q, and divided by N and by the bin's width. Modes under 0.1 THz are left out.

### Polymorph S25

The phonons are the learned potential's, from a supercell of 2520 atoms. In each of 40 shells of Q, 0.25 1/Å thick, 100 vectors were drawn at random. The table gives S(Q, E) in thousandths of fm² per meV and atom, averaged over ranges of Q in 1/Å. Empty rows are skipped. Below the optical modes the scattering comes from few of the vectors, and is the least sure. Warming fills the low modes, but its thermal factor also weakens every one-phonon line, so the warm spectrum can lie under the cold one at high energies.

| Energy (meV) | 20 K, Q 0 to 2 | 20 K, Q 2 to 4 | 20 K, Q 4 to 6 | 20 K, Q 6 to 8 | 20 K, Q 8 to 10 | 300 K, Q 2 to 10 |
| --- | --- | --- | --- | --- | --- | --- |
| 0.0 to 2.6 | 2.0 | 32.6 | 73.0 | 157.9 | 214.4 | 539.7 |
| 2.6 to 5.2 | 5.8 | 79.3 | 172.8 | 316.2 | 465.5 | 722.0 |
| 5.2 to 7.7 | 4.9 | 57.8 | 146.6 | 242.5 | 362.9 | 389.7 |
| 7.7 to 10.3 | 4.5 | 41.6 | 99.0 | 183.9 | 267.4 | 218.1 |
| 10.3 to 12.9 | 2.6 | 20.6 | 54.7 | 90.5 | 133.0 | 85.7 |
| 12.9 to 15.5 | 2.4 | 19.5 | 47.5 | 76.1 | 114.3 | 62.6 |
| 15.5 to 18.1 | 1.3 | 16.6 | 38.7 | 62.4 | 91.7 | 45.1 |
| 18.1 to 20.7 | 1.3 | 19.6 | 51.5 | 70.1 | 97.2 | 40.2 |
| 20.7 to 23.2 | 1.7 | 19.9 | 51.2 | 76.4 | 105.3 | 41.3 |
| 23.2 to 25.8 | 0.8 | 11.0 | 28.4 | 40.4 | 54.1 | 21.9 |
| 25.8 to 28.4 | 0.4 | 7.7 | 15.6 | 22.3 | 30.4 | 12.4 |
| 28.4 to 31.0 | 0.8 | 12.4 | 29.3 | 36.2 | 48.1 | 19.9 |
| 31.0 to 33.6 | 1.0 | 11.8 | 28.1 | 35.5 | 51.7 | 18.7 |
| 33.6 to 36.2 | 1.1 | 11.1 | 26.3 | 36.7 | 52.2 | 18.7 |
| 36.2 to 38.7 | 0.9 | 8.6 | 21.9 | 32.5 | 46.1 | 16.9 |
| 38.7 to 41.3 | 1.0 | 9.7 | 26.0 | 40.9 | 56.8 | 20.0 |
| 41.3 to 43.9 | 1.0 | 8.6 | 25.0 | 40.1 | 53.4 | 18.3 |
| 43.9 to 46.5 | 1.1 | 7.4 | 19.7 | 31.3 | 48.3 | 15.7 |
| 46.5 to 49.1 | 1.5 | 11.2 | 29.7 | 45.6 | 62.8 | 21.2 |
| 49.1 to 51.6 | 0.7 | 5.0 | 12.1 | 19.8 | 29.1 | 9.4 |
| 51.6 to 54.2 | 0.4 | 2.1 | 5.6 | 8.5 | 12.2 | 4.2 |
| 54.2 to 56.8 | 0.9 | 3.8 | 10.6 | 18.7 | 26.0 | 8.8 |
| 56.8 to 59.4 | 0.8 | 3.5 | 9.1 | 17.6 | 24.5 | 8.2 |
| 59.4 to 62.0 | 0.1 | 0.7 | 2.0 | 3.1 | 4.2 | 1.5 |
| 64.6 to 67.1 | 1.1 | 7.8 | 21.6 | 33.9 | 51.1 | 14.2 |
| 67.1 to 69.7 | 0.6 | 6.2 | 18.0 | 27.0 | 36.9 | 9.6 |
| 69.7 to 72.3 | 0.1 | 0.6 | 1.7 | 2.6 | 4.0 | 1.0 |
| 90.4 to 93.0 | 1.3 | 7.0 | 13.3 | 15.7 | 14.1 | 6.1 |
| 93.0 to 95.5 | 1.4 | 6.6 | 13.6 | 16.1 | 14.6 | 6.2 |
| 100.7 to 103.3 | 0.9 | 7.2 | 14.0 | 17.1 | 15.5 | 7.0 |
| 103.3 to 105.9 | 0.9 | 6.9 | 13.3 | 17.1 | 16.4 | 6.8 |
| 105.9 to 108.5 | 2.1 | 14.6 | 25.5 | 30.9 | 29.1 | 12.8 |
| 108.5 to 111.0 | 1.1 | 6.8 | 12.9 | 16.0 | 14.2 | 6.4 |
| 111.0 to 113.6 | 1.3 | 6.4 | 12.9 | 16.8 | 13.9 | 6.8 |
| 113.6 to 116.2 | 0.0 | 0.1 | 0.5 | 0.5 | 0.3 | 0.2 |
| 116.2 to 118.8 | 2.4 | 12.1 | 23.3 | 29.6 | 27.2 | 12.2 |
| 118.8 to 121.4 | 1.1 | 6.1 | 12.4 | 14.5 | 13.4 | 6.1 |
| 123.9 to 126.5 | 1.3 | 5.5 | 11.2 | 13.9 | 14.4 | 5.6 |
| 134.3 to 136.9 | 1.6 | 11.2 | 21.7 | 26.5 | 26.7 | 10.1 |
| 136.9 to 139.4 | 0.7 | 3.7 | 7.8 | 9.4 | 8.7 | 3.5 |
| 139.4 to 142.0 | 1.3 | 4.9 | 10.5 | 13.7 | 13.1 | 5.0 |
| 142.0 to 144.6 | 0.3 | 1.4 | 2.0 | 3.7 | 3.3 | 1.2 |
| 415.7 to 418.3 | 0.0 | 0.6 | 1.2 | 1.9 | 2.2 | 0.5 |
| 418.3 to 420.9 | 0.1 | 1.0 | 2.0 | 3.5 | 3.5 | 0.9 |
| 423.5 to 426.1 | 0.3 | 1.5 | 3.2 | 5.6 | 5.7 | 1.4 |
| 428.6 to 431.2 | 0.2 | 1.4 | 3.3 | 5.4 | 5.4 | 1.5 |
| 433.8 to 436.4 | 0.4 | 1.4 | 3.0 | 5.5 | 5.4 | 1.3 |
| 439.0 to 441.6 | 0.6 | 2.8 | 6.4 | 10.5 | 10.5 | 3.6 |
| 446.7 to 449.3 | 0.6 | 2.6 | 5.9 | 9.1 | 10.3 | 3.1 |
| 449.3 to 451.9 | 0.0 | 0.2 | 0.2 | 0.5 | 0.6 | 0.2 |

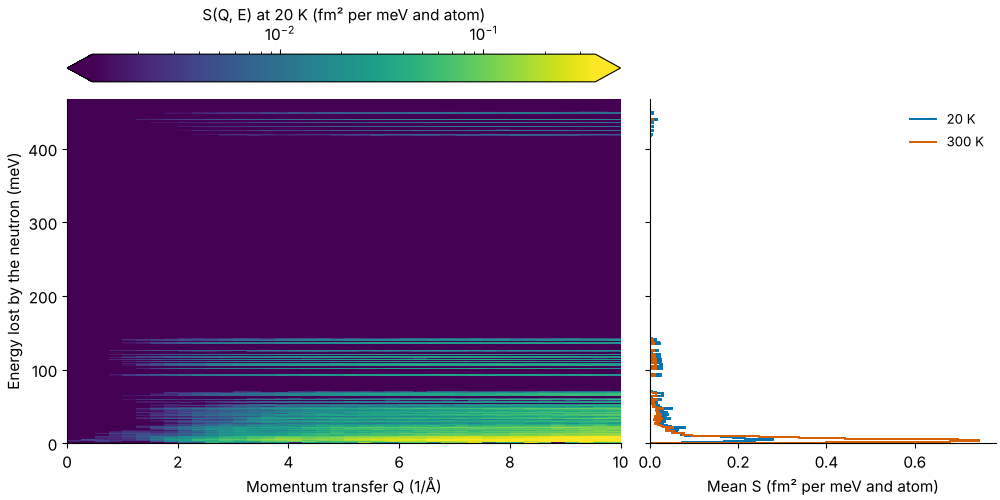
The coherent one-phonon scattering by a powder of S25 at 20 K (left, on a logarithmic scale), and its mean over Q from 2 to 10 1/Å at two temperatures (right). The speckle comes from sampling 100 vectors in each shell of Q.

These are the peaks of the mean spectrum at 20 K. A peak is a bin, 1.29 meV wide, that stands over three combined standard errors above the dip between it and any higher one. The search starts after the first bin that lies wholly above 0.1 THz, and at most the ten highest are listed.

| Energy (meV) | THz | S (fm² per meV and atom) | Standard error of S over ten batches of directions |
| --- | --- | --- | --- |
| 4.5 | 1.09 | 0.2784 | ±0.0035 |
| 13.6 | 3.28 | 0.0766 | ±0.0015 |
| 16.1 | 3.90 | 0.0604 | ±0.0011 |
| 18.7 | 4.53 | 0.0627 | ±0.0011 |
| 21.3 | 5.15 | 0.0787 | ±0.0017 |
| 29.0 | 7.02 | 0.0350 | ±0.0010 |
| 32.9 | 7.96 | 0.0464 | ±0.0010 |
| 39.4 | 9.52 | 0.0406 | ±0.0008 |
| 42.0 | 10.15 | 0.0380 | ±0.0007 |
| 47.1 | 11.39 | 0.0501 | ±0.0012 |

### Limits

As a test, six supercells were drawn from the harmonic phonons' own distribution of displacements, with zero-point motion. This is the rms force that the harmonic constants miss in them, as a share of the whole, at the first of 100, 300 and 600 K where it passes 40%. The test's supercell is smaller than the phonons', and has harmonic constants of its own. A large share need not shift an element's mean frequency much.

| T (K) | All atoms of S25 | H | O | K | Au | Pb |
| --- | --- | --- | --- | --- | --- | --- |
| 100 | 46% | 48% | 45% | 31% | 18% | 27% |

The bars cover the sampling alone. Incoherent scattering, absorption, scattering by several phonons and the modes' widths are left out, as is which Q and E an instrument can reach. With the force constants interpolated between the supercell's own wave vectors, S25 has imaginary modes down to 0.19i THz, which are left out of any sum that meets them. At q = (0, 1/8, 1/8) in the conventional cell's reciprocal axes, interpolation gives 0.19i THz, and a supercell that holds that wave vector gives 0.20 THz. So that mode is an artefact of the interpolation. In S25 46% of the rms force at 100 K isn't harmonic, so its values at that temperature and above are rough. No separate long-range electric term is added to the phonons, so the splitting of longitudinal from transverse optical modes is missing at Γ and rough near it. Ordinary hydrogen scatters mostly incoherently, so a measured spectrum would follow its own motion instead.

Further known sources of error: the form of the fit or interpolation.

## Powder patterns and thermal motion of polymorph S25

DFT here is VASP in r²SCAN+rVV10.

The phonons here are calculated in the learned interatomic potential that was used for the structure search.

A powder pattern is how a laboratory would recognise the phase. The lines' places follow from the cell by Bragg's law, λ = 2d sin θ, and their strengths from the structure factor F = Σ f·exp(−2π² g·U·g)·exp(2πi g·r), summed over the atoms. Here g is the reciprocal vector of length 1/d, r an atom's place, U its tensor of mean square displacements, and f its scattering strength. For X-rays f starts at the atomic number and falls with sin θ/λ, and for neutrons it's a fixed length, which doesn't grow with the atomic number. Both come from standard tables for neutral, natural atoms. The wavelength is set to λ = 1.5406 Å (copper Kα₁) throughout.

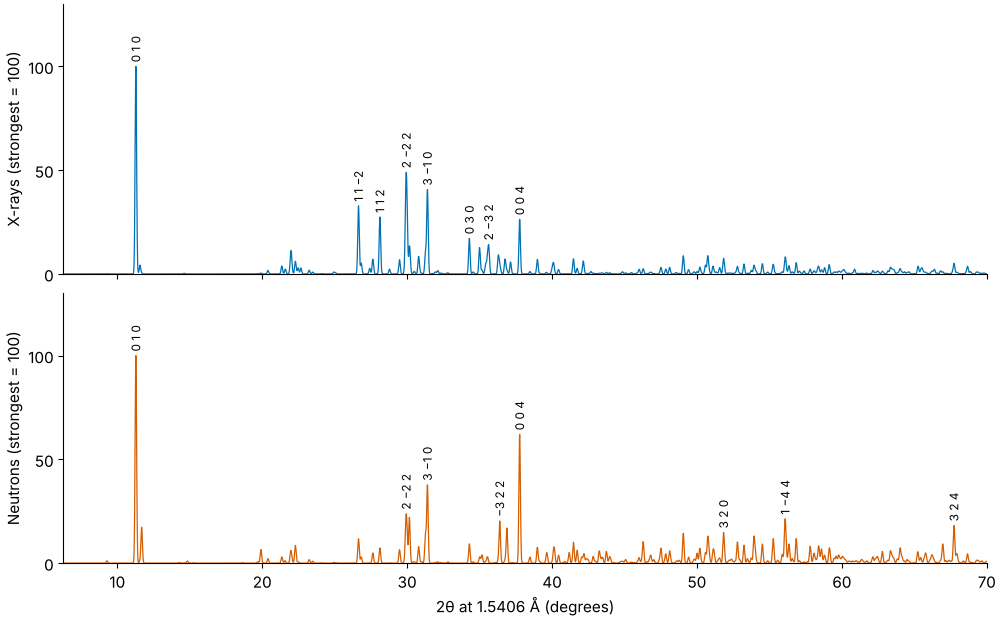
The calculated powder pattern of S25, for X-rays (top) and neutrons (bottom). Lines are given a full width of 0.12°, and some strong peaks are labelled, in the conventional cell of S25, by the reflection that adds the most at their top.

### Polymorph S25

DFT's static cell, in P1, has a = 8.616, b = 8.840 and c = 9.573 Å, with α = 92.2°, β = 90.5° and γ = 119.0°. The thermal strain comes from the learned potential's phonons in twelve strained cells. To first order it is the elastic compliance times Σ E·γ/V, where E is a mode's energy with its zero-point part, γ its Grüneisen tensor and V the volume. At 300 K that gives 1.03%, 1.99% and −0.42% along a, b and c. The cell then has a = 8.706, b = 9.016 and c = 9.535 Å, with α = 91.7°, β = 91.3° and γ = 119.5°, which is 2.2% larger in volume. The fractional coordinates are left as DFT's.

#### Thermal motion

An atom of mass m has U = Σ E·e·e*/(m·ω²), averaged over the mesh's wave vectors and summed over the branches, where E is a mode's energy with its zero-point part and e the atom's part of its eigenvector. These come from the learned potential's harmonic phonons, on a mesh of 8×8×6. A finite mesh misses a little of the longest waves' motion. At 300 K the distinct sites have the following, in Å², with B = 8π²U for the mean.

| Element and Wyckoff letter | x | y | z | Least U | Middle | Greatest | Mean U | B |
| --- | --- | --- | --- | --- | --- | --- | --- | --- |
| H a | 0.9939 | 0.7072 | 0.1577 | 0.0278 | 0.0329 | 0.0524 | 0.0377 | 2.98 |
| H a | 0.4610 | 0.6480 | 0.3227 | 0.0267 | 0.0346 | 0.0477 | 0.0363 | 2.87 |
| H a | 0.9481 | 0.7310 | 0.4058 | 0.0269 | 0.0342 | 0.0470 | 0.0360 | 2.84 |
| H a | 0.7261 | 0.7961 | 0.4641 | 0.0239 | 0.0335 | 0.0396 | 0.0323 | 2.55 |
| H a | 0.0028 | 0.7163 | 0.6455 | 0.0281 | 0.0311 | 0.0529 | 0.0374 | 2.95 |
| H a | 0.2434 | 0.6582 | 0.7355 | 0.0242 | 0.0332 | 0.0397 | 0.0324 | 2.56 |
| H a | 0.9953 | 0.7471 | 0.8968 | 0.0276 | 0.0338 | 0.0460 | 0.0358 | 2.83 |
| H a | 0.5129 | 0.8083 | 0.8750 | 0.0263 | 0.0349 | 0.0503 | 0.0371 | 2.93 |
| O a | 0.5257 | 0.1566 | 0.9704 | 0.0121 | 0.0124 | 0.0221 | 0.0155 | 1.23 |
| O a | 0.7234 | 0.1381 | 0.2149 | 0.0152 | 0.0168 | 0.0191 | 0.0170 | 1.34 |
| O a | 0.4467 | 0.2963 | 0.2269 | 0.0119 | 0.0125 | 0.0220 | 0.0154 | 1.22 |
| O a | 0.2498 | 0.3160 | 0.9807 | 0.0154 | 0.0173 | 0.0197 | 0.0175 | 1.38 |
| O a | 0.3788 | 0.6023 | 0.2417 | 0.0202 | 0.0223 | 0.0329 | 0.0251 | 1.98 |
| O a | 0.9366 | 0.7820 | 0.4961 | 0.0182 | 0.0282 | 0.0396 | 0.0286 | 2.26 |
| O a | 0.6249 | 0.8171 | 0.4560 | 0.0206 | 0.0230 | 0.0281 | 0.0239 | 1.89 |
| O a | 0.0009 | 0.6632 | 0.2488 | 0.0180 | 0.0347 | 0.0443 | 0.0323 | 2.55 |
| O a | 0.4994 | 0.1037 | 0.4586 | 0.0121 | 0.0187 | 0.0208 | 0.0172 | 1.36 |
| O a | 0.7056 | 0.1530 | 0.7174 | 0.0130 | 0.0164 | 0.0216 | 0.0170 | 1.34 |
| O a | 0.4707 | 0.3485 | 0.7377 | 0.0122 | 0.0196 | 0.0254 | 0.0191 | 1.51 |
| O a | 0.2643 | 0.2993 | 0.4794 | 0.0135 | 0.0166 | 0.0209 | 0.0170 | 1.34 |
| O a | 0.3440 | 0.6364 | 0.7421 | 0.0216 | 0.0230 | 0.0295 | 0.0247 | 1.95 |
| O a | 0.9824 | 0.7914 | 0.9894 | 0.0180 | 0.0325 | 0.0504 | 0.0336 | 2.65 |
| O a | 0.5983 | 0.8517 | 0.9537 | 0.0208 | 0.0215 | 0.0341 | 0.0255 | 2.01 |
| O a | 0.0310 | 0.6724 | 0.7299 | 0.0186 | 0.0318 | 0.0430 | 0.0311 | 2.46 |
| K a | 0.7456 | 0.8172 | 0.1790 | 0.0191 | 0.0274 | 0.0280 | 0.0249 | 1.96 |
| K a | 0.2695 | 0.7319 | 0.4669 | 0.0204 | 0.0302 | 0.0325 | 0.0277 | 2.19 |
| K a | 0.6964 | 0.7191 | 0.7253 | 0.0194 | 0.0309 | 0.0381 | 0.0295 | 2.33 |
| K a | 0.2285 | 0.6375 | 0.0174 | 0.0208 | 0.0260 | 0.0286 | 0.0251 | 1.98 |
| Au a | 0.8598 | 0.4021 | 0.2302 | 0.0146 | 0.0165 | 0.0189 | 0.0167 | 1.32 |
| Au a | 0.1053 | 0.0385 | 0.4854 | 0.0152 | 0.0174 | 0.0185 | 0.0170 | 1.35 |
| Au a | 0.8633 | 0.4148 | 0.7206 | 0.0158 | 0.0176 | 0.0193 | 0.0176 | 1.39 |
| Au a | 0.1162 | 0.0516 | 0.9788 | 0.0147 | 0.0177 | 0.0189 | 0.0171 | 1.35 |
| Pb a | 0.1928 | 0.3147 | 0.2408 | 0.0123 | 0.0138 | 0.0197 | 0.0153 | 1.20 |
| Pb a | 0.4261 | 0.0368 | 0.2001 | 0.0133 | 0.0163 | 0.0209 | 0.0168 | 1.33 |
| Pb a | 0.7644 | 0.1137 | 0.4738 | 0.0111 | 0.0132 | 0.0176 | 0.0140 | 1.10 |
| Pb a | 0.5552 | 0.3783 | 0.4623 | 0.0132 | 0.0163 | 0.0225 | 0.0173 | 1.37 |
| Pb a | 0.2060 | 0.3395 | 0.7268 | 0.0113 | 0.0133 | 0.0179 | 0.0142 | 1.12 |
| Pb a | 0.4146 | 0.0734 | 0.7377 | 0.0130 | 0.0166 | 0.0195 | 0.0164 | 1.29 |
| Pb a | 0.7807 | 0.1401 | 0.9588 | 0.0126 | 0.0135 | 0.0201 | 0.0154 | 1.21 |
| Pb a | 0.5468 | 0.4163 | 0.9991 | 0.0132 | 0.0168 | 0.0229 | 0.0176 | 1.39 |

| T (K) | Mean U of H | Mean U of O | Mean U of K | Mean U of Au | Mean U of Pb |
| --- | --- | --- | --- | --- | --- |
| 0 | 0.0173 | 0.0047 | 0.0045 | 0.0016 | 0.0014 |
| 100 | 0.0218 | 0.0091 | 0.0098 | 0.0059 | 0.0055 |
| 200 | 0.0284 | 0.0156 | 0.0181 | 0.0115 | 0.0106 |
| 300 | 0.0356 | 0.0225 | 0.0268 | 0.0171 | 0.0159 |
| 400 | 0.0433 | 0.0296 | 0.0355 | 0.0228 | 0.0211 |
| 600 | 0.0596 | 0.0439 | 0.0531 | 0.0341 | 0.0316 |
| 900 | 0.0853 | 0.0655 | 0.0794 | 0.0511 | 0.0474 |

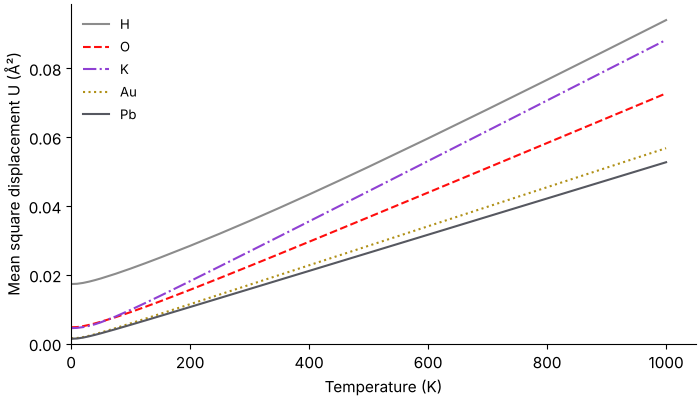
The harmonic mean square displacement along one direction in S25, averaged over directions and over each element's atoms. What remains at 0 K is zero-point motion.

#### The strongest X-ray line, worked through

For 0 1 0, d = 7.8388 Å, so 2θ = 11.28° and sin θ/λ = 0.0638 per Å. Each element's sum is over its atoms in the calculated cell of 40, and holds their phases and thermal factors.

| Element | f (electrons) | Sum, real part | Imaginary part |
| --- | --- | --- | --- |
| H | 0.94 | −1.101 | −7.383 |
| O | 7.68 | 0.013 | −0.093 |
| K | 17.81 | −0.541 | −3.612 |
| Au | 77.32 | 0.241 | 1.636 |
| Pb | 80.06 | 0.742 | 5.031 |

Adding f times each sum gives |F| = 462.3 electrons. The line's strength is |F|² times the number of equivalent reflections, 2, times the Lorentz and polarisation factor (1 + cos²2θ)/(sin²θ·cos θ) = 204.1. Neutrons have the same form without the factor 1 + cos²2θ.

#### Lines

From 2θ = 3.1° to 70°, 192 distinct reflections reach 1% of the strongest for X-rays or for neutrons. These are the 150 strongest. Reflections that overlap are listed apart.

| h k l | d (Å) | 2θ (°) | Equivalents | X-ray F (electrons) | X-ray strength (strongest = 100) | Neutron F (fm) | Neutron strength (strongest = 100) |
| --- | --- | --- | --- | --- | --- | --- | --- |
| 0 1 0 | 7.8388 | 11.28 | 2 | 462.3 | 100.0 | 74.4 | 100.0 |
| 1 −1 0 | 7.6486 | 11.56 | 2 | 97.1 | 4.2 | 7.4 | 0.9 |
| 1 0 0 | 7.5708 | 11.68 | 2 | 31.7 | 0.4 | 32.0 | 17.2 |
| 1 1 0 | 4.4566 | 19.91 | 2 | 54.0 | 0.4 | 33.5 | 6.6 |
| 2 −1 0 | 4.3516 | 20.39 | 2 | 109.7 | 1.7 | 19.7 | 2.2 |
| 0 1 −2 | 4.1582 | 21.35 | 2 | 173.1 | 3.8 | 24.3 | 3.0 |
| 1 0 −2 | 4.1121 | 21.59 | 2 | 135.5 | 2.3 | 5.3 | 0.1 |
| 1 −1 2 | 4.0460 | 21.95 | 2 | 186.0 | 4.1 | 26.9 | 3.5 |
| −1 1 2 | 4.0373 | 22.00 | 2 | 257.4 | 7.9 | 25.0 | 3.0 |
| 0 1 2 | 3.9852 | 22.29 | 2 | 225.0 | 5.9 | 41.8 | 8.3 |
| 1 0 2 | 3.9526 | 22.48 | 2 | 155.8 | 2.8 | 11.2 | 0.6 |
| 0 2 0 | 3.9194 | 22.67 | 2 | 158.4 | 2.8 | 0.5 | 0.0 |
| 2 −2 0 | 3.8243 | 23.24 | 2 | 130.1 | 1.8 | 19.6 | 1.7 |
| 1 1 −2 | 3.3431 | 26.64 | 2 | 641.4 | 32.8 | 59.1 | 11.7 |
| 1 −2 2 | 3.3201 | 26.83 | 2 | 257.6 | 5.2 | 29.9 | 3.0 |
| −2 1 2 | 3.2507 | 27.41 | 2 | 190.0 | 2.7 | 5.5 | 0.1 |
| −1 2 2 | 3.2256 | 27.63 | 2 | 311.1 | 7.2 | 39.5 | 4.9 |
| 1 1 2 | 3.1706 | 28.12 | 2 | 607.6 | 26.3 | 48.3 | 7.1 |
| 0 2 −2 | 3.0995 | 28.78 | 2 | 183.7 | 2.3 | 7.0 | 0.1 |
| 2 0 −2 | 3.0283 | 29.47 | 2 | 326.4 | 6.9 | 48.5 | 6.5 |
| 2 −2 2 | 2.9849 | 29.91 | 2 | 741.4 | 34.3 | 79.7 | 17.1 |
| −2 2 2 | 2.9779 | 29.98 | 2 | 665.6 | 27.5 | 68.4 | 12.6 |
| 1 −3 0 | 2.9613 | 30.15 | 2 | 409.1 | 10.3 | 90.8 | 21.9 |
| 0 2 2 | 2.9572 | 30.20 | 2 | 262.5 | 4.2 | 7.1 | 0.1 |
| 2 0 2 | 2.9015 | 30.79 | 2 | 373.0 | 8.2 | 55.6 | 7.9 |
| 3 −2 0 | 2.8588 | 31.26 | 2 | 412.7 | 9.7 | 73.4 | 13.4 |
| 3 −1 0 | 2.8465 | 31.40 | 2 | 841.6 | 39.8 | 122.3 | 36.8 |
| −2 3 1 | 2.7849 | 32.11 | 2 | 173.7 | 1.6 | 16.8 | 0.7 |
| 0 3 0 | 2.6129 | 34.29 | 2 | 607.2 | 17.1 | 66.7 | 9.3 |
| 1 2 −2 | 2.5619 | 35.00 | 2 | 529.3 | 12.4 | 35.3 | 2.5 |
| 3 −3 0 | 2.5495 | 35.17 | 2 | 151.2 | 1.0 | 38.0 | 2.9 |
| 2 1 −2 | 2.5318 | 35.43 | 2 | 322.5 | 4.5 | 15.6 | 0.5 |
| 3 0 0 | 2.5236 | 35.55 | 2 | 402.5 | 7.0 | 38.0 | 2.8 |
| 2 −3 2 | 2.5175 | 35.63 | 2 | 533.5 | 12.2 | 6.7 | 0.1 |
| −2 3 2 | 2.4735 | 36.29 | 2 | 452.7 | 8.4 | 7.0 | 0.1 |
| −3 2 2 | 2.4670 | 36.39 | 2 | 305.4 | 3.8 | 101.7 | 19.4 |
| 1 2 2 | 2.4435 | 36.75 | 2 | 416.7 | 6.9 | 27.3 | 1.4 |
| 3 −2 2 | 2.4350 | 36.88 | 2 | 215.3 | 1.8 | 96.0 | 16.8 |
| 2 1 2 | 2.4191 | 37.13 | 2 | 383.3 | 5.7 | 7.9 | 0.1 |
| 0 0 4 | 2.3803 | 37.76 | 2 | 833.9 | 26.1 | 186.7 | 61.0 |
| 0 3 −2 | 2.3383 | 38.47 | 2 | 178.4 | 1.1 | 41.8 | 3.0 |
| 0 1 −4 | 2.3085 | 38.98 | 2 | 447.2 | 7.0 | 67.8 | 7.6 |
| 1 −1 4 | 2.2743 | 39.60 | 2 | 144.6 | 0.7 | 32.5 | 1.7 |
| 3 0 −2 | 2.2713 | 39.65 | 2 | 51.7 | 0.1 | 45.7 | 3.4 |
| 2 −4 0 | 2.2521 | 40.00 | 2 | 258.6 | 2.2 | 5.9 | 0.1 |
| 0 1 4 | 2.2478 | 40.08 | 2 | 309.6 | 3.2 | 34.0 | 1.8 |
| 0 3 2 | 2.2457 | 40.12 | 2 | 215.0 | 1.5 | 49.2 | 3.8 |
| 1 0 4 | 2.2427 | 40.18 | 2 | 88.1 | 0.3 | 49.7 | 3.9 |
| 2 2 0 | 2.2283 | 40.45 | 2 | 257.4 | 2.1 | 49.7 | 3.8 |
| 3 0 2 | 2.1903 | 41.18 | 2 | 51.0 | 0.1 | 58.4 | 5.1 |
| 4 −2 0 | 2.1758 | 41.47 | 2 | 257.6 | 2.0 | 24.8 | 0.9 |
| 1 −4 0 | 2.1753 | 41.48 | 2 | 410.8 | 5.2 | 78.1 | 9.0 |
| 1 3 0 | 2.1627 | 41.73 | 2 | 298.1 | 2.7 | 65.0 | 6.2 |
| 1 1 −4 | 2.1474 | 42.04 | 2 | 56.0 | 0.1 | 43.5 | 2.7 |
| 3 −4 0 | 2.1423 | 42.15 | 2 | 430.0 | 5.4 | 22.5 | 0.7 |
| 1 −4 1 | 2.1396 | 42.20 | 2 | 154.2 | 0.7 | 45.4 | 3.0 |
| −1 3 3 | 2.1262 | 42.48 | 2 | 100.4 | 0.3 | 33.9 | 1.6 |
| −2 1 4 | 2.1096 | 42.83 | 2 | 78.4 | 0.2 | 42.5 | 2.5 |
| 4 −1 0 | 2.0901 | 43.25 | 2 | 99.1 | 0.3 | 63.0 | 5.4 |
| −1 2 4 | 2.0798 | 43.48 | 2 | 74.0 | 0.2 | 32.9 | 1.5 |
| 2 −1 4 | 2.0676 | 43.75 | 2 | 157.2 | 0.7 | 63.1 | 5.4 |
| −4 3 1 | 2.0580 | 43.96 | 2 | 111.6 | 0.3 | 35.5 | 1.7 |
| 1 −4 2 | 2.0096 | 45.08 | 2 | 143.2 | 0.5 | 35.9 | 1.6 |
| 0 3 3 | 1.9714 | 46.00 | 2 | 158.9 | 0.6 | 40.4 | 2.0 |
| 3 1 −2 | 1.9709 | 46.01 | 2 | 260.7 | 1.6 | 22.7 | 0.6 |
| 4 −2 2 | 1.9613 | 46.25 | 2 | 17.3 | 0.0 | 36.9 | 1.7 |
| 0 4 0 | 1.9597 | 46.29 | 2 | 323.4 | 2.5 | 86.1 | 9.1 |
| −3 4 2 | 1.9427 | 46.72 | 2 | 139.9 | 0.5 | 35.6 | 1.5 |
| −4 1 2 | 1.9394 | 46.81 | 2 | 143.8 | 0.5 | 47.1 | 2.7 |
| −4 3 2 | 1.9310 | 47.02 | 2 | 108.4 | 0.3 | 36.5 | 1.6 |
| 4 −4 0 | 1.9121 | 47.51 | 2 | 374.9 | 3.2 | 78.3 | 7.2 |
| 3 1 2 | 1.8994 | 47.85 | 2 | 327.0 | 2.4 | 56.9 | 3.7 |
| 1 −3 4 | 1.8898 | 48.11 | 2 | 345.8 | 2.6 | 64.3 | 4.7 |
| −3 1 4 | 1.8555 | 49.06 | 2 | 647.8 | 8.8 | 113.9 | 14.4 |
| −3 2 4 | 1.8427 | 49.42 | 2 | 299.9 | 1.8 | 50.8 | 2.8 |
| −1 3 4 | 1.8225 | 50.00 | 2 | 239.6 | 1.1 | 66.6 | 4.8 |
| 3 −2 4 | 1.8161 | 50.19 | 2 | 377.3 | 2.8 | 80.0 | 6.8 |
| 0 3 −4 | 1.8031 | 50.58 | 2 | 435.5 | 3.7 | 59.2 | 3.7 |
| 3 −1 4 | 1.7978 | 50.74 | 2 | 656.5 | 8.3 | 105.9 | 11.7 |
| 2 −5 0 | 1.7950 | 50.83 | 2 | 292.8 | 1.7 | 63.1 | 4.1 |
| 4 0 −2 | 1.7859 | 51.10 | 2 | 426.4 | 3.5 | 68.8 | 4.9 |
| 3 −5 0 | 1.7832 | 51.18 | 2 | 190.6 | 0.7 | 62.7 | 4.0 |
| 3 0 −4 | 1.7707 | 51.57 | 2 | 389.8 | 2.8 | 42.9 | 1.9 |
| 3 2 0 | 1.7626 | 51.83 | 2 | 581.2 | 6.2 | 111.0 | 12.4 |
| −1 4 3 | 1.7613 | 51.87 | 2 | 195.4 | 0.7 | 40.3 | 1.6 |
| 1 3 3 | 1.7453 | 52.38 | 2 | 128.2 | 0.3 | 39.5 | 1.6 |
| 4 0 2 | 1.7329 | 52.79 | 2 | 412.4 | 3.0 | 86.9 | 7.4 |
| 5 −3 0 | 1.7323 | 52.80 | 2 | 114.3 | 0.2 | 50.0 | 2.4 |
| 5 −2 0 | 1.7277 | 52.95 | 2 | 150.2 | 0.4 | 39.7 | 1.5 |
| 0 3 4 | 1.7191 | 53.24 | 2 | 517.5 | 4.6 | 92.1 | 8.2 |
| 1 −5 0 | 1.7120 | 53.48 | 2 | 133.7 | 0.3 | 47.2 | 2.1 |
| 1 4 0 | 1.7041 | 53.75 | 2 | 302.4 | 1.6 | 47.2 | 2.1 |
| 2 −5 2 | 1.6987 | 53.93 | 2 | 478.1 | 3.8 | 107.9 | 11.0 |
| 2 3 −2 | 1.6962 | 54.02 | 2 | 196.4 | 0.6 | 63.7 | 3.8 |
| 4 −5 0 | 1.6820 | 54.51 | 2 | 458.5 | 3.5 | 80.7 | 6.1 |
| 3 2 −2 | 1.6817 | 54.52 | 2 | 233.1 | 0.9 | 53.6 | 2.7 |
| −2 5 2 | 1.6610 | 55.26 | 2 | 471.5 | 3.5 | 102.8 | 9.6 |
| 4 −5 1 | 1.6599 | 55.30 | 2 | 180.6 | 0.5 | 46.2 | 1.9 |
| 1 3 −4 | 1.6439 | 55.88 | 2 | 210.7 | 0.7 | 69.0 | 4.3 |
| 1 −4 4 | 1.6392 | 56.06 | 2 | 456.7 | 3.2 | 113.2 | 11.4 |
| 2 3 2 | 1.6380 | 56.10 | 2 | 188.2 | 0.5 | 65.0 | 3.8 |
| −5 3 2 | 1.6376 | 56.12 | 2 | 552.6 | 4.7 | 92.6 | 7.6 |
| 1 4 −2 | 1.6313 | 56.35 | 2 | 471.3 | 3.4 | 93.0 | 7.6 |
| 3 2 2 | 1.6255 | 56.57 | 2 | 238.8 | 0.9 | 46.8 | 1.9 |
| 5 −3 2 | 1.6183 | 56.85 | 2 | 603.5 | 5.4 | 116.7 | 11.8 |
| 3 −4 4 | 1.6044 | 57.38 | 2 | 318.9 | 1.5 | 26.4 | 0.6 |
| 4 1 −2 | 1.5936 | 57.81 | 2 | 396.8 | 2.3 | 95.9 | 7.8 |
| 4 −2 4 | 1.5872 | 58.07 | 2 | 278.3 | 1.1 | 68.6 | 4.0 |
| −3 4 4 | 1.5805 | 58.34 | 2 | 350.7 | 1.7 | 35.7 | 1.1 |
| −4 5 2 | 1.5798 | 58.36 | 2 | 28.5 | 0.0 | 42.0 | 1.5 |
| 1 4 2 | 1.5788 | 58.40 | 2 | 453.9 | 2.9 | 89.1 | 6.6 |
| −1 4 4 | 1.5743 | 58.59 | 2 | 214.9 | 0.6 | 64.9 | 3.5 |
| −5 1 2 | 1.5736 | 58.62 | 2 | 293.0 | 1.2 | 54.0 | 2.4 |
| −5 4 2 | 1.5690 | 58.81 | 2 | 447.8 | 2.8 | 58.4 | 2.8 |
| 5 −4 2 | 1.5616 | 59.11 | 2 | 501.2 | 3.4 | 58.1 | 2.8 |
| 1 3 4 | 1.5607 | 59.15 | 2 | 280.5 | 1.1 | 78.8 | 5.1 |
| 0 4 −4 | 1.5497 | 59.61 | 2 | 266.0 | 1.0 | 64.1 | 3.3 |
| 4 1 2 | 1.5460 | 59.77 | 2 | 300.5 | 1.2 | 67.5 | 3.7 |
| 4 −1 4 | 1.5435 | 59.88 | 2 | 144.3 | 0.3 | 47.2 | 1.8 |
| −3 5 3 | 1.5393 | 60.06 | 2 | 208.4 | 0.6 | 48.1 | 1.8 |
| 5 −1 2 | 1.5375 | 60.13 | 2 | 358.1 | 1.7 | 43.2 | 1.5 |
| 1 1 −6 | 1.5206 | 60.87 | 2 | 421.2 | 2.3 | 33.2 | 0.9 |
| 4 −4 4 | 1.4924 | 62.15 | 2 | 361.1 | 1.6 | 58.3 | 2.6 |
| −4 4 4 | 1.4890 | 62.31 | 2 | 221.4 | 0.6 | 50.0 | 1.9 |
| 3 3 0 | 1.4855 | 62.47 | 2 | 318.1 | 1.2 | 51.9 | 2.0 |
| −4 5 3 | 1.4786 | 62.79 | 2 | 191.0 | 0.4 | 50.4 | 1.9 |
| 0 4 4 | 1.4786 | 62.80 | 2 | 258.5 | 0.8 | 68.7 | 3.5 |
| 2 −2 6 | 1.4669 | 63.35 | 2 | 496.6 | 2.9 | 84.8 | 5.3 |
| 4 −6 0 | 1.4649 | 63.45 | 2 | 173.6 | 0.4 | 50.7 | 1.9 |
| −2 2 6 | 1.4644 | 63.47 | 2 | 366.6 | 1.6 | 33.1 | 0.8 |
| 3 2 −4 | 1.4532 | 64.02 | 2 | 454.1 | 2.4 | 96.7 | 6.8 |
| 6 −3 0 | 1.4505 | 64.15 | 2 | 281.4 | 0.9 | 47.0 | 1.6 |
| 6 −4 0 | 1.4294 | 65.22 | 2 | 101.2 | 0.1 | 60.5 | 2.6 |
| 2 −6 2 | 1.4290 | 65.24 | 2 | 406.5 | 1.8 | 48.2 | 1.6 |
| 1 2 −6 | 1.4282 | 65.28 | 2 | 425.9 | 2.0 | 43.9 | 1.4 |
| 5 0 2 | 1.4250 | 65.44 | 2 | 391.7 | 1.7 | 52.0 | 1.9 |
| 6 −2 0 | 1.4233 | 65.53 | 2 | 458.8 | 2.3 | 15.7 | 0.2 |
| −4 3 5 | 1.4188 | 65.77 | 2 | 153.0 | 0.3 | 57.5 | 2.3 |
| −5 2 4 | 1.4179 | 65.81 | 2 | 169.6 | 0.3 | 55.2 | 2.1 |
| −2 5 4 | 1.4103 | 66.21 | 2 | 284.9 | 0.9 | 58.8 | 2.4 |
| 4 −6 2 | 1.4080 | 66.34 | 2 | 145.0 | 0.2 | 51.1 | 1.8 |
| 2 −3 6 | 1.4070 | 66.39 | 2 | 442.9 | 2.1 | 4.7 | 0.0 |
| −6 3 2 | 1.3969 | 66.93 | 2 | 165.9 | 0.3 | 54.8 | 2.1 |
| −3 2 6 | 1.3962 | 66.97 | 2 | 274.9 | 0.8 | 103.6 | 7.3 |
| 5 −6 0 | 1.3825 | 67.72 | 2 | 206.0 | 0.4 | 49.9 | 1.7 |
| 3 2 4 | 1.3824 | 67.73 | 2 | 498.4 | 2.5 | 126.3 | 10.7 |
| 4 −5 4 | 1.3817 | 67.76 | 2 | 473.5 | 2.3 | 99.4 | 6.6 |
| 3 −2 6 | 1.3788 | 67.93 | 2 | 107.4 | 0.1 | 60.6 | 2.5 |
| −4 5 4 | 1.3657 | 68.67 | 2 | 300.1 | 0.9 | 67.3 | 3.0 |
| 1 5 −2 | 1.3655 | 68.68 | 2 | 398.1 | 1.6 | 30.2 | 0.6 |

### Limits

As a test, six supercells were drawn from the harmonic phonons' own distribution of displacements, with zero-point motion. This is the rms force that the harmonic constants miss in them, as a share of the whole, at the first of 100, 300 and 600 K where it passes 40%. The test's supercell is smaller than the phonons', and has harmonic constants of its own. A large share need not shift an element's mean frequency much.

| T (K) | All atoms of S25 | H | O | K | Au | Pb |
| --- | --- | --- | --- | --- | --- | --- |
| 100 | 46% | 48% | 45% | 31% | 18% | 27% |

Texture, absorption, anomalous scattering and diffuse scattering are left out. With the force constants interpolated between the supercell's own wave vectors, S25 has imaginary modes down to 0.19i THz, which are left out of any sum that meets them. At q = (0, 1/8, 1/8) in the conventional cell's reciprocal axes, interpolation gives 0.19i THz, and a supercell that holds that wave vector gives 0.20 THz. So that mode is an artefact of the interpolation. In S25 46% of the rms force at 100 K isn't harmonic, so its values at that temperature and above are rough. No separate long-range electric term is added to the phonons, so the splitting of longitudinal from transverse optical modes is missing at Γ and rough near it. Ordinary hydrogen gives neutrons a large incoherent background, and the deuteride's strengths would differ.

The expansion behind the warm cell proved to hang on the size of the strains used to find it, so that cell and its lines' angles are rough.

## Local structure and the atoms' vibrations of polymorph S25

The phonons here are calculated in the learned interatomic potential that was used for the structure search.

Total scattering and X-ray absorption fine structure see distances between atoms, blurred by vibration. Neighbours tend to move together, so the blur is less than their separate motions would give. For two atoms joined by the unit vector d, the mean square relative displacement is σ² = d·U₁·d + d·U₂·d − 2⟨(d·u₁)(d·u₂)⟩, where U is an atom's own mean square displacement and the last term is summed over all the phonons with their phases.

### Polymorph S25

The phonons are the learned potential's, from a supercell of 2520 atoms and a mesh of 8×8×6 wave vectors. Distances are those of its static structure, with no thermal expansion.

#### Near contacts

Each row is a set of contacts that symmetry makes equal, in the first shell of its two elements. Two elements are listed if their shortest distance is within 1.25 times the larger of their nearest-neighbour distances. A shell ends at the widest gap in their distances that begins within 1.35 times the shortest. σ² is in Å². The last column is the share of the two atoms' separate motion at 300 K that their moving together removes.

| Pair | Length (Å) | In the primitive cell | σ² at 20 K | σ² at 100 K | σ² at 200 K | σ² at 300 K | σ² at 450 K | σ² at 600 K | Correlation |
| --- | --- | --- | --- | --- | --- | --- | --- | --- | --- |
| H–O | 0.971 | 1 | 0.0049 | 0.0049 | 0.0049 | 0.0049 | 0.0049 | 0.0049 | 90% |
| H–O | 0.972 | 1 | 0.0049 | 0.0049 | 0.0049 | 0.0050 | 0.0050 | 0.0050 | 90% |
| H–O | 0.975 | 1 | 0.0050 | 0.0050 | 0.0050 | 0.0050 | 0.0050 | 0.0050 | 90% |
| H–O | 0.975 | 1 | 0.0050 | 0.0050 | 0.0050 | 0.0050 | 0.0050 | 0.0050 | 90% |
| H–O | 0.977 | 1 | 0.0051 | 0.0051 | 0.0051 | 0.0051 | 0.0051 | 0.0051 | 94% |
| H–O | 0.978 | 1 | 0.0051 | 0.0051 | 0.0051 | 0.0051 | 0.0051 | 0.0052 | 93% |
| H–O | 0.980 | 1 | 0.0052 | 0.0052 | 0.0052 | 0.0052 | 0.0052 | 0.0052 | 93% |
| H–O | 0.982 | 1 | 0.0053 | 0.0053 | 0.0053 | 0.0053 | 0.0053 | 0.0053 | 93% |
| K–H | 2.520 | 1 | 0.0224 | 0.0230 | 0.0245 | 0.0269 | 0.0319 | 0.0380 | 52% |
| K–H | 2.529 | 1 | 0.0223 | 0.0229 | 0.0246 | 0.0270 | 0.0322 | 0.0384 | 53% |
| K–H | 2.595 | 1 | 0.0213 | 0.0231 | 0.0270 | 0.0315 | 0.0394 | 0.0482 | 49% |
| K–H | 2.619 | 1 | 0.0226 | 0.0245 | 0.0286 | 0.0334 | 0.0419 | 0.0514 | 47% |
| K–H | 2.625 | 1 | 0.0222 | 0.0242 | 0.0282 | 0.0329 | 0.0412 | 0.0506 | 46% |
| K–H | 2.679 | 1 | 0.0220 | 0.0245 | 0.0296 | 0.0354 | 0.0452 | 0.0559 | 38% |
| K–H | 2.713 | 1 | 0.0221 | 0.0246 | 0.0296 | 0.0354 | 0.0452 | 0.0559 | 37% |
| K–H | 2.722 | 1 | 0.0218 | 0.0234 | 0.0269 | 0.0312 | 0.0387 | 0.0472 | 42% |
| K–H | 2.762 | 1 | 0.0216 | 0.0244 | 0.0299 | 0.0362 | 0.0467 | 0.0580 | 35% |
| K–H | 2.764 | 1 | 0.0220 | 0.0239 | 0.0279 | 0.0326 | 0.0408 | 0.0500 | 38% |
| K–H | 2.768 | 1 | 0.0220 | 0.0259 | 0.0329 | 0.0406 | 0.0532 | 0.0668 | 33% |
| K–H | 2.819 | 1 | 0.0221 | 0.0258 | 0.0326 | 0.0401 | 0.0525 | 0.0657 | 26% |
| K–H | 2.833 | 1 | 0.0228 | 0.0260 | 0.0325 | 0.0397 | 0.0517 | 0.0647 | 37% |
| K–H | 2.884 | 1 | 0.0237 | 0.0275 | 0.0346 | 0.0425 | 0.0556 | 0.0697 | 29% |
| K–H | 3.001 | 1 | 0.0252 | 0.0331 | 0.0461 | 0.0599 | 0.0820 | 0.1051 | 16% |
| K–H | 3.144 | 1 | 0.0235 | 0.0302 | 0.0415 | 0.0537 | 0.0730 | 0.0932 | 16% |
| H–Au | 2.456 | 1 | 0.0120 | 0.0121 | 0.0124 | 0.0128 | 0.0139 | 0.0154 | 72% |
| H–Au | 2.458 | 1 | 0.0119 | 0.0121 | 0.0124 | 0.0129 | 0.0141 | 0.0156 | 71% |
| H–Au | 2.467 | 1 | 0.0120 | 0.0122 | 0.0125 | 0.0130 | 0.0141 | 0.0157 | 72% |
| H–Au | 2.484 | 1 | 0.0122 | 0.0123 | 0.0126 | 0.0130 | 0.0142 | 0.0159 | 71% |
| H–Au | 2.918 | 1 | 0.0179 | 0.0206 | 0.0262 | 0.0326 | 0.0431 | 0.0542 | 40% |
| H–Au | 2.927 | 1 | 0.0179 | 0.0205 | 0.0259 | 0.0321 | 0.0424 | 0.0532 | 42% |
| H–Au | 3.068 | 1 | 0.0115 | 0.0148 | 0.0201 | 0.0256 | 0.0343 | 0.0432 | 46% |
| H–Au | 3.079 | 1 | 0.0118 | 0.0154 | 0.0209 | 0.0267 | 0.0357 | 0.0450 | 42% |
| H–Au | 3.115 | 1 | 0.0110 | 0.0140 | 0.0190 | 0.0244 | 0.0326 | 0.0411 | 47% |
| H–Au | 3.305 | 1 | 0.0116 | 0.0152 | 0.0210 | 0.0271 | 0.0366 | 0.0463 | 43% |
| H–Pb | 2.627 | 1 | 0.0152 | 0.0154 | 0.0160 | 0.0170 | 0.0193 | 0.0222 | 62% |
| H–Pb | 2.645 | 1 | 0.0152 | 0.0154 | 0.0160 | 0.0171 | 0.0194 | 0.0224 | 63% |
| H–Pb | 2.768 | 1 | 0.0162 | 0.0166 | 0.0176 | 0.0194 | 0.0230 | 0.0274 | 68% |
| H–Pb | 2.776 | 1 | 0.0158 | 0.0161 | 0.0171 | 0.0187 | 0.0221 | 0.0263 | 68% |
| K–O | 2.599 | 1 | 0.0063 | 0.0072 | 0.0104 | 0.0142 | 0.0204 | 0.0267 | 69% |
| K–O | 2.604 | 1 | 0.0063 | 0.0074 | 0.0106 | 0.0145 | 0.0209 | 0.0274 | 68% |
| K–O | 2.742 | 1 | 0.0081 | 0.0111 | 0.0179 | 0.0255 | 0.0374 | 0.0494 | 50% |
| K–O | 2.769 | 1 | 0.0084 | 0.0107 | 0.0169 | 0.0240 | 0.0350 | 0.0462 | 51% |
| K–O | 2.774 | 1 | 0.0086 | 0.0111 | 0.0177 | 0.0251 | 0.0367 | 0.0484 | 49% |
| K–O | 2.778 | 1 | 0.0085 | 0.0120 | 0.0197 | 0.0282 | 0.0414 | 0.0547 | 44% |
| K–O | 2.803 | 1 | 0.0089 | 0.0127 | 0.0210 | 0.0301 | 0.0442 | 0.0584 | 47% |
| K–O | 2.814 | 1 | 0.0084 | 0.0105 | 0.0165 | 0.0233 | 0.0339 | 0.0448 | 53% |
| K–O | 2.850 | 1 | 0.0087 | 0.0112 | 0.0177 | 0.0252 | 0.0368 | 0.0486 | 46% |
| K–O | 2.870 | 1 | 0.0083 | 0.0130 | 0.0219 | 0.0315 | 0.0464 | 0.0614 | 37% |
| K–O | 2.888 | 1 | 0.0085 | 0.0145 | 0.0249 | 0.0361 | 0.0532 | 0.0704 | 30% |
| K–O | 2.905 | 1 | 0.0098 | 0.0157 | 0.0270 | 0.0391 | 0.0577 | 0.0764 | 31% |
| K–O | 2.914 | 1 | 0.0087 | 0.0152 | 0.0263 | 0.0381 | 0.0562 | 0.0745 | 27% |
| K–O | 2.915 | 1 | 0.0102 | 0.0166 | 0.0287 | 0.0417 | 0.0615 | 0.0816 | 29% |
| K–O | 2.922 | 1 | 0.0112 | 0.0194 | 0.0343 | 0.0501 | 0.0742 | 0.0985 | 27% |
| K–O | 2.938 | 1 | 0.0106 | 0.0168 | 0.0290 | 0.0421 | 0.0623 | 0.0825 | 29% |
| K–O | 2.949 | 1 | 0.0084 | 0.0150 | 0.0261 | 0.0379 | 0.0559 | 0.0741 | 18% |
| K–O | 2.956 | 1 | 0.0084 | 0.0150 | 0.0262 | 0.0380 | 0.0561 | 0.0743 | 16% |
| K–O | 3.006 | 1 | 0.0111 | 0.0180 | 0.0313 | 0.0455 | 0.0673 | 0.0893 | 19% |
| K–O | 3.023 | 1 | 0.0117 | 0.0209 | 0.0372 | 0.0545 | 0.0807 | 0.1072 | 21% |
| K–O | 3.042 | 1 | 0.0110 | 0.0185 | 0.0324 | 0.0472 | 0.0699 | 0.0927 | 19% |
| K–O | 3.122 | 1 | 0.0109 | 0.0179 | 0.0311 | 0.0453 | 0.0670 | 0.0888 | 25% |
| K–O | 3.131 | 1 | 0.0104 | 0.0167 | 0.0288 | 0.0418 | 0.0617 | 0.0818 | 24% |
| K–O | 3.145 | 1 | 0.0113 | 0.0206 | 0.0367 | 0.0537 | 0.0795 | 0.1056 | 15% |
| K–O | 3.201 | 1 | 0.0129 | 0.0248 | 0.0449 | 0.0659 | 0.0979 | 0.1301 | 6% |
| Au–O | 2.005 | 1 | 0.0021 | 0.0021 | 0.0022 | 0.0024 | 0.0030 | 0.0037 | 93% |
| Au–O | 2.005 | 1 | 0.0021 | 0.0021 | 0.0022 | 0.0024 | 0.0030 | 0.0037 | 93% |
| Au–O | 2.006 | 1 | 0.0021 | 0.0021 | 0.0022 | 0.0025 | 0.0030 | 0.0037 | 93% |
| Au–O | 2.008 | 1 | 0.0021 | 0.0021 | 0.0022 | 0.0025 | 0.0030 | 0.0037 | 93% |
| Au–O | 2.028 | 1 | 0.0022 | 0.0023 | 0.0024 | 0.0028 | 0.0035 | 0.0043 | 93% |
| Au–O | 2.030 | 1 | 0.0023 | 0.0023 | 0.0024 | 0.0028 | 0.0035 | 0.0044 | 93% |
| Au–O | 2.032 | 1 | 0.0022 | 0.0023 | 0.0024 | 0.0028 | 0.0035 | 0.0043 | 92% |
| Au–O | 2.036 | 1 | 0.0023 | 0.0023 | 0.0025 | 0.0028 | 0.0036 | 0.0044 | 92% |
| Pb–O | 2.197 | 1 | 0.0028 | 0.0030 | 0.0035 | 0.0044 | 0.0059 | 0.0075 | 87% |
| Pb–O | 2.198 | 1 | 0.0028 | 0.0030 | 0.0036 | 0.0044 | 0.0060 | 0.0076 | 86% |
| Pb–O | 2.207 | 1 | 0.0029 | 0.0031 | 0.0036 | 0.0045 | 0.0060 | 0.0076 | 87% |
| Pb–O | 2.211 | 1 | 0.0030 | 0.0031 | 0.0037 | 0.0045 | 0.0061 | 0.0078 | 87% |
| Pb–O | 2.220 | 1 | 0.0030 | 0.0032 | 0.0038 | 0.0047 | 0.0064 | 0.0082 | 81% |
| Pb–O | 2.220 | 1 | 0.0030 | 0.0032 | 0.0038 | 0.0048 | 0.0065 | 0.0083 | 80% |
| Pb–O | 2.228 | 1 | 0.0030 | 0.0031 | 0.0036 | 0.0044 | 0.0060 | 0.0076 | 89% |
| Pb–O | 2.228 | 1 | 0.0030 | 0.0031 | 0.0038 | 0.0047 | 0.0064 | 0.0082 | 84% |
| Pb–O | 2.229 | 1 | 0.0030 | 0.0031 | 0.0036 | 0.0045 | 0.0060 | 0.0077 | 89% |
| Pb–O | 2.231 | 1 | 0.0030 | 0.0032 | 0.0038 | 0.0048 | 0.0065 | 0.0084 | 84% |
| Pb–O | 2.232 | 1 | 0.0030 | 0.0032 | 0.0039 | 0.0049 | 0.0066 | 0.0085 | 84% |
| Pb–O | 2.232 | 1 | 0.0030 | 0.0032 | 0.0038 | 0.0048 | 0.0065 | 0.0083 | 84% |
| Pb–O | 2.254 | 1 | 0.0032 | 0.0034 | 0.0043 | 0.0054 | 0.0075 | 0.0096 | 79% |
| Pb–O | 2.257 | 1 | 0.0032 | 0.0035 | 0.0043 | 0.0055 | 0.0076 | 0.0098 | 78% |
| Pb–O | 2.258 | 1 | 0.0033 | 0.0033 | 0.0040 | 0.0050 | 0.0068 | 0.0087 | 87% |
| Pb–O | 2.260 | 1 | 0.0033 | 0.0034 | 0.0040 | 0.0051 | 0.0069 | 0.0089 | 87% |
| Pb–O | 2.330 | 1 | 0.0039 | 0.0050 | 0.0072 | 0.0098 | 0.0140 | 0.0183 | 68% |
| Pb–O | 2.366 | 1 | 0.0044 | 0.0066 | 0.0104 | 0.0146 | 0.0212 | 0.0279 | 57% |
| Pb–O | 2.366 | 1 | 0.0041 | 0.0051 | 0.0075 | 0.0102 | 0.0146 | 0.0191 | 65% |
| Pb–O | 2.411 | 1 | 0.0042 | 0.0054 | 0.0081 | 0.0111 | 0.0160 | 0.0209 | 57% |
| Pb–O | 2.421 | 1 | 0.0047 | 0.0075 | 0.0122 | 0.0173 | 0.0252 | 0.0332 | 51% |
| Pb–O | 2.425 | 1 | 0.0044 | 0.0057 | 0.0084 | 0.0116 | 0.0167 | 0.0220 | 58% |
| Pb–O | 2.463 | 1 | 0.0048 | 0.0072 | 0.0114 | 0.0162 | 0.0235 | 0.0310 | 52% |
| Pb–O | 2.465 | 1 | 0.0050 | 0.0066 | 0.0102 | 0.0142 | 0.0206 | 0.0271 | 53% |
| Pb–O | 2.478 | 1 | 0.0050 | 0.0071 | 0.0111 | 0.0156 | 0.0227 | 0.0299 | 48% |
| Pb–O | 2.480 | 1 | 0.0045 | 0.0062 | 0.0096 | 0.0134 | 0.0194 | 0.0256 | 50% |
| Pb–O | 2.482 | 1 | 0.0060 | 0.0094 | 0.0156 | 0.0224 | 0.0329 | 0.0435 | 43% |
| Pb–O | 2.539 | 1 | 0.0053 | 0.0075 | 0.0118 | 0.0167 | 0.0244 | 0.0321 | 46% |
| Pb–O | 2.552 | 1 | 0.0077 | 0.0150 | 0.0267 | 0.0390 | 0.0578 | 0.0767 | 17% |
| Pb–O | 2.563 | 1 | 0.0054 | 0.0079 | 0.0127 | 0.0180 | 0.0263 | 0.0347 | 38% |
| Pb–O | 2.726 | 1 | 0.0086 | 0.0186 | 0.0338 | 0.0496 | 0.0737 | 0.0979 | −6% |
| Pb–O | 2.799 | 1 | 0.0073 | 0.0136 | 0.0238 | 0.0347 | 0.0513 | 0.0681 | 10% |

Where a shell is narrow, a measurement sees its thermal σ² and the static variance of its lengths added together. By kind, and split at any gap of over 0.2 Å, these are:

| Pair | Contacts in the primitive cell | Mean length (Å) | Static variance (Å²) | Thermal σ² at 20 K (Å²) | At 300 K | Range of lengths (Å) | Range of σ² at 300 K |
| --- | --- | --- | --- | --- | --- | --- | --- |
| H–O | 8 | 0.976 | 0.0000 | 0.0051 | 0.0051 | 0.971 to 0.982 | 0.0049 to 0.0053 |
| K–H | 16 | 2.749 | 0.0259 | 0.0225 | 0.0374 | 2.520 to 3.144 | 0.0269 to 0.0599 |
| H–Au from 2.46 Å | 4 | 2.466 | 0.0001 | 0.0120 | 0.0129 | 2.456 to 2.484 | 0.0128 to 0.0130 |
| H–Au from 2.92 Å | 6 | 3.069 | 0.0168 | 0.0136 | 0.0281 | 2.918 to 3.305 | 0.0244 to 0.0326 |
| H–Pb | 4 | 2.704 | 0.0047 | 0.0156 | 0.0180 | 2.627 to 2.776 | 0.0170 to 0.0194 |
| K–O | 25 | 2.906 | 0.0231 | 0.0094 | 0.0367 | 2.599 to 3.201 | 0.0142 to 0.0659 |
| Au–O | 8 | 2.019 | 0.0002 | 0.0022 | 0.0026 | 2.005 to 2.036 | 0.0024 to 0.0028 |
| Pb–O | 32 | 2.360 | 0.0248 | 0.0042 | 0.0122 | 2.197 to 2.799 | 0.0044 to 0.0496 |

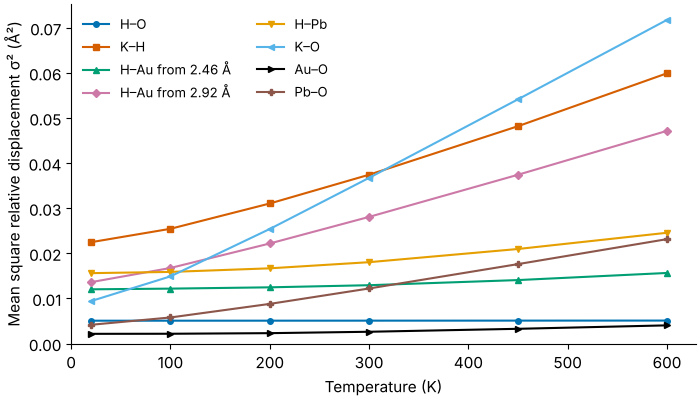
The mean σ² of each kind of near contact in S25. A stiff bond has a small value that rises slowly.

#### Pair distribution

Every pair within 13.5 Å adds a Gaussian of variance σ² at its distance. With ρᵢⱼ(r) the pairs of two elements per Å and per atom, each counted from both of its atoms, ρ the atoms per Å³ and w an element's weight, G(r) = Σ wᵢ·wⱼ·ρᵢⱼ(r)/(⟨w⟩²·r) − 4πr·ρ. Here ρ = 1/15.928. For X-rays w is taken as the atomic number, and for neutrons it is the natural element's scattering length in pymatgen's table. That length is negative for H, whose pairs with the other elements give negative peaks. At 300 K, in 1/Å²:

| r (Å) | X-rays | neutrons |
| --- | --- | --- |
| 1.20 | −0.95 | −0.96 |
| 1.30 | −1.03 | −1.03 |
| 1.40 | −1.10 | −1.12 |
| 1.50 | −1.18 | −1.25 |
| 1.60 | −1.26 | −1.45 |
| 1.70 | −1.34 | −1.70 |
| 1.80 | −1.42 | −1.91 |
| 1.90 | −1.41 | −1.70 |
| 2.00 | −0.53 | 1.17 |
| 2.10 | −1.00 | 0.33 |
| 2.20 | −0.19 | 3.62 |
| 2.30 | −0.53 | 2.53 |
| 2.40 | −1.15 | 0.28 |
| 2.50 | −1.34 | −0.34 |
| 2.60 | −1.59 | −0.89 |
| 2.70 | −1.79 | −1.02 |
| 2.80 | −1.90 | −0.62 |
| 2.90 | −1.90 | −0.27 |
| 3.00 | −1.48 | −0.41 |
| 3.10 | −0.09 | −0.29 |
| 3.20 | 1.81 | 0.35 |
| 3.30 | 2.92 | 0.77 |
| 3.40 | 4.09 | 1.49 |
| 3.50 | 6.45 | 3.19 |
| 3.60 | 6.26 | 3.61 |
| 3.70 | 3.34 | 2.27 |
| 3.80 | 1.52 | 1.05 |
| 3.90 | 0.69 | 0.19 |
| 4.00 | −0.11 | −0.32 |
| 4.10 | −0.86 | −1.01 |
| 4.20 | −1.47 | −1.65 |
| 4.30 | −1.83 | −1.82 |
| 4.40 | −1.87 | −1.64 |
| 4.50 | −1.67 | −1.36 |
| 4.60 | −1.46 | −1.18 |
| 4.70 | −1.41 | −1.10 |
| 4.80 | −1.43 | −1.10 |
| 4.90 | −1.41 | −1.02 |
| 5.00 | −1.39 | −0.63 |
| 5.10 | −1.28 | 0.16 |
| 5.20 | −0.87 | 1.05 |
| 5.30 | −0.29 | 1.39 |
| 5.40 | −0.03 | 0.87 |
| 5.50 | −0.28 | −0.04 |
| 5.60 | −0.58 | −0.70 |
| 5.70 | −0.42 | −0.80 |
| 5.80 | 0.18 | −0.49 |
| 5.90 | 0.81 | −0.10 |
| 6.00 | 1.07 | 0.07 |
| 6.10 | 0.83 | −0.10 |
| 6.20 | 0.37 | −0.40 |
| 6.30 | 0.13 | −0.49 |
| 6.40 | −0.05 | −0.49 |
| 6.50 | −0.47 | −0.61 |
| 6.60 | −1.01 | −0.82 |
| 6.70 | −1.42 | −1.04 |
| 6.80 | −1.48 | −1.13 |
| 6.90 | −1.05 | −0.93 |
| 7.00 | −0.29 | −0.43 |
| 7.10 | 0.38 | 0.20 |
| 7.20 | 0.79 | 0.81 |
| 7.30 | 1.17 | 1.33 |
| 7.40 | 1.65 | 1.67 |
| 7.50 | 1.85 | 1.61 |
| 7.60 | 1.39 | 0.97 |
| 7.70 | 0.45 | −0.03 |
| 7.80 | −0.42 | −0.88 |
| 7.90 | −0.91 | −1.32 |
| 8.00 | −1.25 | −1.52 |

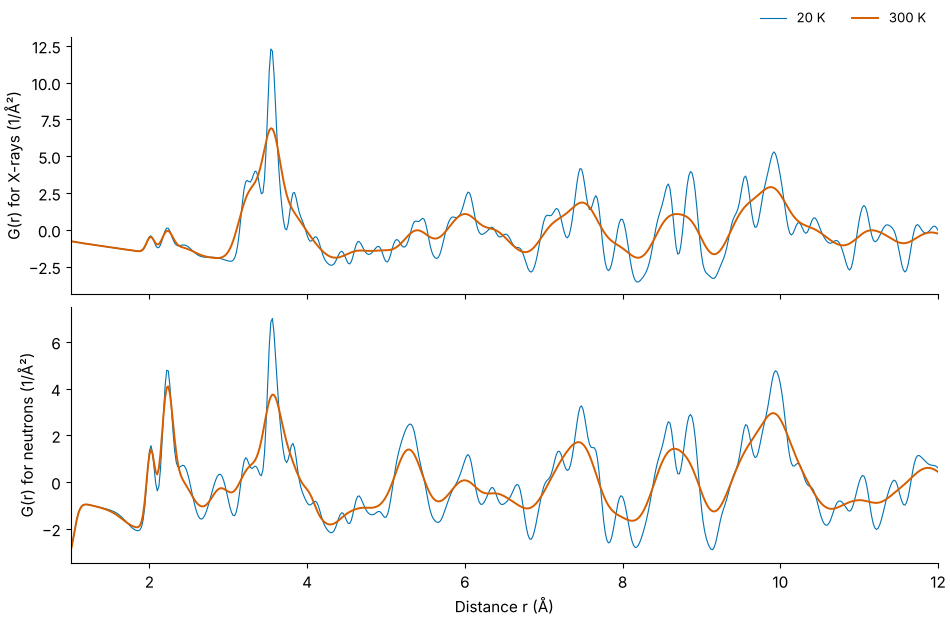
The reduced pair distribution function of S25 at 20 and 300 K, weighted for X-rays and for neutrons. The peaks' widths come from harmonic vibration alone, with no instrument's blur.

#### Kinetic energies and isotopes

An atom's kinetic energy K is half of its share of every mode's energy, and its mean force constant is its mass times its mean square angular frequency. K exceeds the classical 3kT/2 by an amount that, when hot, goes as the force constant over the mass, so among one element's sites the stiffest draws the heavy isotopes most. Modes too soft to count elsewhere are given their classical energy here. For a nominal isotope one unit heavier than the element's mean mass m, whether or not it has one, ln β = (K/kT − 3/2)/(m + 1), to first order in the mass. For the first site below at 300 K that is (163.460/25.852 − 1.5)/(1.01 + 1) = 2401.85×10⁻³. Between two phases at equilibrium the difference of their 1000 ln β is the vibrational part of the fractionation, per thousand. In the heaviest elements the nucleus's size matters more.

| Element | Atoms | Nearest neighbour (Å) | K at 20 K (meV) | K at 300 K | K at 600 K | Force constant (N/m) | 1000 ln β at 300 K | At 600 K |
| --- | --- | --- | --- | --- | --- | --- | --- | --- |
| H | 1 | 0.977 | 161.357 | 163.460 | 176.544 | 265 | 2401.85 | 953.44 |
| H | 1 | 0.972 | 155.329 | 158.196 | 173.746 | 268 | 2300.45 | 926.49 |
| H | 1 | 0.982 | 161.049 | 162.926 | 175.209 | 254 | 2391.56 | 940.58 |
| H | 1 | 0.975 | 160.019 | 162.210 | 175.878 | 267 | 2377.77 | 947.03 |
| H | 1 | 0.980 | 161.443 | 163.341 | 175.744 | 258 | 2399.56 | 945.74 |
| H | 1 | 0.975 | 159.831 | 162.034 | 175.769 | 267 | 2374.37 | 945.98 |
| H | 1 | 0.978 | 160.510 | 162.652 | 175.777 | 262 | 2386.28 | 946.06 |
| H | 1 | 0.971 | 155.177 | 158.133 | 173.885 | 270 | 2299.22 | 927.84 |
| O | 1 | 2.197 | 34.392 | 49.024 | 82.925 | 139 | 23.31 | 6.11 |
| O | 1 | 2.032 | 35.488 | 49.996 | 83.488 | 154 | 25.53 | 6.75 |
| O | 1 | 2.198 | 34.179 | 48.901 | 82.858 | 137 | 23.03 | 6.03 |
| O | 1 | 2.036 | 35.349 | 49.895 | 83.429 | 152 | 25.30 | 6.68 |
| O | 1 | 0.972 | 30.813 | 50.696 | 85.870 | 328 | 27.12 | 9.46 |
| O | 1 | 0.982 | 36.980 | 54.473 | 87.920 | 367 | 35.72 | 11.79 |
| O | 1 | 0.975 | 29.903 | 50.268 | 85.626 | 317 | 26.15 | 9.18 |
| O | 1 | 0.977 | 35.206 | 53.921 | 87.703 | 370 | 34.46 | 11.55 |
| O | 1 | 2.207 | 31.393 | 47.580 | 82.149 | 118 | 20.03 | 5.23 |
| O | 1 | 2.030 | 36.659 | 50.548 | 83.781 | 161 | 26.78 | 7.08 |
| O | 1 | 2.211 | 30.849 | 47.372 | 82.039 | 115 | 19.56 | 5.10 |
| O | 1 | 2.028 | 36.847 | 50.661 | 83.845 | 163 | 27.04 | 7.16 |
| O | 1 | 0.975 | 29.906 | 50.269 | 85.630 | 317 | 26.15 | 9.19 |
| O | 1 | 0.978 | 35.241 | 53.848 | 87.625 | 365 | 34.29 | 11.46 |
| O | 1 | 0.971 | 30.726 | 50.674 | 85.869 | 329 | 27.07 | 9.46 |
| O | 1 | 0.980 | 36.284 | 54.243 | 87.809 | 366 | 35.19 | 11.67 |
| K | 1 | 2.599 | 11.045 | 39.989 | 78.173 | 39 | 1.17 | 0.30 |
| K | 1 | 2.529 | 9.925 | 39.772 | 78.065 | 32 | 0.96 | 0.25 |
| K | 1 | 2.520 | 10.133 | 39.842 | 78.101 | 34 | 1.03 | 0.26 |
| K | 1 | 2.604 | 10.844 | 39.960 | 78.159 | 38 | 1.14 | 0.29 |
| Au | 1 | 2.005 | 8.517 | 40.072 | 78.239 | 218 | 0.25 | 0.07 |
| Au | 1 | 2.008 | 8.538 | 40.081 | 78.244 | 219 | 0.25 | 0.07 |
| Au | 1 | 2.005 | 8.504 | 40.083 | 78.245 | 220 | 0.25 | 0.07 |
| Au | 1 | 2.006 | 8.528 | 40.069 | 78.237 | 217 | 0.25 | 0.07 |
| Pb | 1 | 2.228 | 8.336 | 39.678 | 78.016 | 152 | 0.17 | 0.04 |
| Pb | 1 | 2.198 | 8.527 | 39.703 | 78.029 | 156 | 0.17 | 0.04 |
| Pb | 1 | 2.220 | 8.324 | 39.669 | 78.012 | 151 | 0.17 | 0.04 |
| Pb | 1 | 2.207 | 8.276 | 39.673 | 78.014 | 152 | 0.17 | 0.04 |
| Pb | 1 | 2.220 | 8.302 | 39.663 | 78.009 | 150 | 0.16 | 0.04 |
| Pb | 1 | 2.211 | 8.350 | 39.681 | 78.018 | 153 | 0.17 | 0.04 |
| Pb | 1 | 2.229 | 8.297 | 39.669 | 78.012 | 151 | 0.17 | 0.04 |
| Pb | 1 | 2.197 | 8.417 | 39.695 | 78.024 | 155 | 0.17 | 0.04 |

### Limits

As a test, six supercells were drawn from the harmonic phonons' own distribution of displacements, with zero-point motion. This is the rms force that the harmonic constants miss in them, as a share of the whole, at the first of 100, 300 and 600 K where it passes 40%. The test's supercell is smaller than the phonons', and has harmonic constants of its own. A large share need not shift an element's mean frequency much.

| T (K) | All atoms of S25 | H | O | K | Au | Pb |
| --- | --- | --- | --- | --- | --- | --- |
| 100 | 46% | 48% | 45% | 31% | 18% | 27% |

The motion is harmonic, so the peaks are symmetric. These values have no error bar of their own. With the force constants interpolated between the supercell's own wave vectors, S25 has imaginary modes down to 0.19i THz, which are left out of any sum that meets them. At q = (0, 1/8, 1/8) in the conventional cell's reciprocal axes, interpolation gives 0.19i THz, and a supercell that holds that wave vector gives 0.20 THz. So that mode is an artefact of the interpolation. In S25 46% of the rms force at 100 K isn't harmonic, so its values at that temperature and above are rough. No separate long-range electric term is added to the phonons, so the splitting of longitudinal from transverse optical modes is missing at Γ and rough near it. The K–O shell has no clear end, as the next distance after 3.201 Å is 3.352 Å. A shell ends at the widest gap in its distances that begins within 1.35 times the shortest. For loose contacts a small change of structure can move that end far, so their counts and means can't be compared between polymorphs. The H–Au contacts stop at 3.305 Å, and the next is at 3.978 Å. The H–Pb contacts stop at 2.776 Å, and the next is at 3.136 Å. Hydrogen's ln β is rough, since it is first order in a mass that doubles.

## Optical properties of KH2Pb2AuO4 in polymorph S25

It is one ordered structure, in space group P1.

#### Set-up

The cell has 40 atoms, and these vectors in Å, which fix the axes x, y and z and all fractional coordinates: a₁ = (8.6159, 0.0323, -0.0500); a₂ = (4.2614, 7.7450, -0.0221); a₃ = (-0.0288, 0.4593, 9.5623). The ground state is that of r²SCAN+rVV10 in VASP, at 600 eV on a 3×2×2 mesh, with 344 valence electrons.

```
       N       E                     dE             d eps       ncg     rms          rms(c)
DAV:   1    -0.839172435611E+03   -0.83917E+03   -0.73908E+00  5392   0.199E+01    0.389E+00
DAV:   2    -0.838858394823E+03    0.31404E+00   -0.12597E+00  5704   0.109E+01    0.359E+00
DAV:   3    -0.838853903178E+03    0.44916E-02   -0.29397E-01  6056   0.304E+00    0.320E+00
DAV:   4    -0.838871948509E+03   -0.18045E-01   -0.92740E-02  6008   0.292E+00    0.882E-01
DAV:   5    -0.838851448692E+03    0.20500E-01   -0.47331E-02  5952   0.228E+00    0.272E-01
DAV:   6    -0.838852753670E+03   -0.13050E-02   -0.23654E-02  6056   0.696E-01    0.208E-01
DAV:   7    -0.838852603085E+03    0.15058E-03   -0.16504E-03  5696   0.336E-01    0.978E-02
DAV:   8    -0.838852629411E+03   -0.26326E-04   -0.37257E-04  4728   0.112E-01    0.388E-02
DAV:   9    -0.838852621446E+03    0.79647E-05   -0.54971E-05  3680   0.681E-02
   1 F= -.83885262E+03 E0= -.83885262E+03  d E =-.873134E-22
```

Its density was then held while many empty bands were found on other meshes. ε₂ is the sum of the squared dipoles of all the vertical transitions at each energy, integrated by tetrahedra, and ε₁ follows from it by the Kramers–Kronig relation. This treats electrons and holes as independent, so it has no excitons, no local fields and no transitions that need a phonon. These are the optical run's main settings.

```
ENCUT = 600
NBANDS = 358
ISMEAR = -5
SIGMA = 0.03
METAGGA = R2SCAN
LUSE_VDW = True
BPARAM = 11.95
CPARAM = 0.0093
ICHARG = 11
LOPTICS = True
OMEGAMAX = 120
NEDOS = 12001
CSHIFT = 1e-06
```

#### Convergence

On the 2×2×2 mesh VASP's real part begins with the static tensor:

```
  frequency dependent      REAL DIELECTRIC FUNCTION (independent particle, no local field effects) density-density
     E(ev)        X           Y           Z          XY          YZ          ZX
    0.000000    5.460858    4.722384    5.149663    0.102355   -0.012618    0.040726
```

On the 3×3×3 mesh VASP's real part begins with the static tensor:

```
  frequency dependent      REAL DIELECTRIC FUNCTION (independent particle, no local field effects) density-density
     E(ev)        X           Y           Z          XY          YZ          ZX
    0.000000    5.356198    4.724981    5.171095    0.096578   -0.011497    0.040810
```

| Mesh | Distinct points | Bands | Complete to (eV) | Least direct gap (eV) | ε₁(0) along x | Along y | Along z | Mean |
| --- | --- | --- | --- | --- | --- | --- | --- | --- |
| 2×2×2 | 8 | 360 | 24.09 | 2.571 | 5.461 | 4.722 | 5.150 | 5.111 |
| 3×3×3 | 14 | 368 | 24.7 | 2.585 | 5.356 | 4.725 | 5.171 | 5.084 |

A run is complete up to its top band's lowest level, measured from the valence top. VASP rounds the number of bands up to suit its processors, so two meshes can have unlike numbers. The finer mesh is the one used from here on. As a check, the static limit was also summed directly from the dipoles at the mesh's points, as ε = 1 + (8π e²/V) Σ w r²/ΔE, where r² is the squared dipole as a mean over x, y and z, with e² = 14.400 eV Å, V = 636.76 Å³ and w each point's weight with its spins. That gives 5.090, against 5.084 from VASP. Up to 22 eV, where both runs are complete, this sum is 4.964 on the coarser mesh and 4.916 on the finer. The table shows how this sum and the oscillator strengths build up with the transitions' energy.

| Up to (eV) | ε₁(0) so far | Electrons' worth of strength |
| --- | --- | --- |
| 3 | 1.161 | 0.58 |
| 4 | 1.794 | 4.27 |
| 5 | 2.600 | 11.75 |
| 6 | 3.181 | 19.84 |
| 7 | 3.639 | 28.70 |
| 8 | 3.920 | 35.94 |
| 9 | 4.110 | 42.25 |
| 10 | 4.258 | 48.38 |
| 12 | 4.476 | 60.41 |
| 14 | 4.605 | 70.49 |
| 16 | 4.707 | 81.03 |
| 18 | 4.783 | 91.07 |
| 20 | 4.848 | 101.99 |
| 22 | 4.916 | 115.86 |
| 24 | 4.985 | 132.57 |
| 26 | 5.020 | 142.54 |
| 28 | 5.037 | 148.40 |
| 30 | 5.047 | 152.18 |
| all | 5.090 | 180.16 |

A complete set of bands would give about the cell's 344 electrons, so 164 are missing, all in transitions above 24.7 eV. One electron's strength at the energy ΔE adds (4π e² ħ²/mV)/ΔE² = 2.17 eV²/ΔE² to the static permittivity. So the permittivity here is too low, by at most 164 × 2.17/24.7² = 0.58, and by less as far as those transitions lie higher.

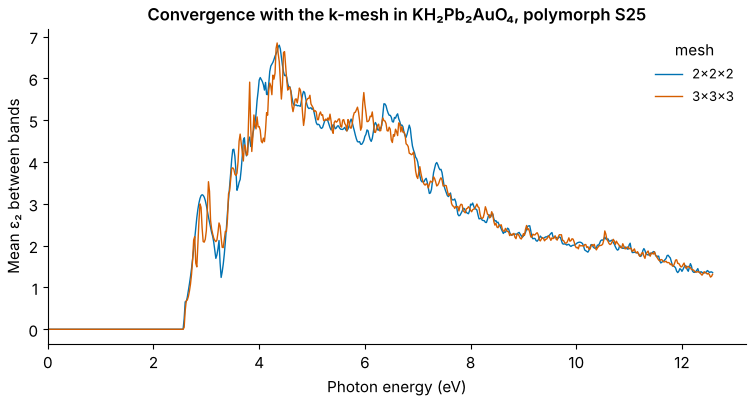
The mean ε₂ of transitions between bands on each k-mesh, as calculated, with no shift and no further smoothing.

#### The gap

The band edges were sought on the finer mesh and in a further run at the held density, at Γ and at the band edges' own points. These are VASP's levels in eV round the gap, where the edges and the least direct gap lie.

```
 k-point     2 :       0.3333    0.3333    0.0000
  band No.  band energies     occupation
    171       1.9580      2.00000
    172       2.3340      2.00000
    173       4.9358      0.00000
    174       4.9799      0.00000
 k-point     3 :       0.0000    0.3333    0.0000
  band No.  band energies     occupation
    171       2.0248      2.00000
    172       2.0832      2.00000
    173       4.6686      0.00000
    174       4.7837      0.00000
 k-point     1 :       0.0000    0.0000    0.0000
  band No.  band energies     occupation
    171       2.0630      2.00000
    172       2.0863      2.00000
    173       4.6713      0.00000
    174       4.7228      0.00000
```

So r²SCAN+rVV10 has the valence top at (0.333, 0.333, 0) and the conduction bottom at (0, 0.333, 0), and its gap is 4.6686 − 2.3340 = 2.335 eV. The least direct gap is 2.585 eV, at Γ.

A semilocal functional tends to make gaps too narrow, so the levels were calculated again in the hybrid HSE06. A gap needs fewer k-points than a spectrum does. It was run at 500 eV on a 2×2×2 mesh, with the band edges' own points added at no weight where the mesh lacks them. r²SCAN was run first with the same settings and no rVV10, to give the starting orbitals and a gap to compare with.

```
 k-point     4 :       0.5000    0.5000    0.0000
  band No.  band energies     occupation
    171       1.9524      2.00000
    172       2.4254      2.00000
    173       5.0641      0.00000
    174       5.0849      0.00000
 k-point     3 :       0.0000    0.5000    0.0000
  band No.  band energies     occupation
    171       2.0396      2.00000
    172       2.1085      2.00000
    173       4.7341      0.00000
    174       4.8686      0.00000
 k-point     2 :       0.5000    0.0000    0.0000
  band No.  band energies     occupation
    171       1.9359      2.00000
    172       2.1992      2.00000
    173       4.8173      0.00000
    174       4.9074      0.00000
```

Its gap is 4.7341 − 2.4254 = 2.309 eV, and its least direct gap among these few points 2.618 eV. The hybrid then took these settings and cycles.

```
ENCUT = 500
NBANDS = 192
GGA = PE
LHFCALC = True
HFSCREEN = 0.20787
PRECFOCK = Fast
```

```
       N       E                     dE             d eps       ncg     rms          rms(c)
DAV:   1    -0.236968752078E+03   -0.23697E+03   -0.20987E+01  6160   0.486E+01    0.983E+00
DAV:   2    -0.236852209046E+03    0.11654E+00   -0.12829E+00  6680   0.867E+00    0.788E+00
DAV:   3    -0.236668125549E+03    0.18408E+00   -0.29146E-01  5968   0.558E+00    0.591E+00
DAV:   4    -0.236604025026E+03    0.64101E-01   -0.11730E-01  6176   0.332E+00    0.442E+00
DAV:   5    -0.236581222285E+03    0.22803E-01   -0.34015E-02  4200   0.183E+00    0.334E+00
DAV:   6    -0.236572944764E+03    0.82775E-02   -0.14900E-02  4688   0.106E+00    0.254E+00
DAV:   7    -0.236569919055E+03    0.30257E-02   -0.48541E-03  3536   0.654E-01    0.191E+00
DAV:   8    -0.236568702441E+03    0.12166E-02   -0.22685E-03  3144   0.425E-01    0.145E+00
DAV:   9    -0.236568196149E+03    0.50629E-03   -0.10572E-03  2392   0.315E-01    0.108E+00
DAV:  10    -0.236567963404E+03    0.23274E-03   -0.69132E-04  2272   0.238E-01
   1 F= -.23656796E+03 E0= -.23656796E+03  d E =-.995847-134
```

These are its levels at every point that was run.

```
 k-point     1 :       0.0000    0.0000    0.0000
  band No.  band energies     occupation
    171       1.6419      2.00000
    172       1.6636      2.00000
    173       4.8248      0.00000
    174       4.8748      0.00000
 k-point     2 :       0.5000    0.0000    0.0000
  band No.  band energies     occupation
    171       1.4088      2.00000
    172       1.7723      2.00000
    173       4.9281      0.00000
    174       5.0280      0.00000
 k-point     3 :       0.0000    0.5000    0.0000
  band No.  band energies     occupation
    171       1.5828      2.00000
    172       1.6390      2.00000
    173       4.8242      0.00000
    174       4.9595      0.00000
 k-point     4 :       0.5000    0.5000    0.0000
  band No.  band energies     occupation
    171       1.4360      2.00000
    172       2.0166      2.00000
    173       5.1781      0.00000
    174       5.1981      0.00000
 k-point     5 :       0.0000    0.0000    0.5000
  band No.  band energies     occupation
    171       1.4411      2.00000
    172       1.6039      2.00000
    173       5.2717      0.00000
    174       5.4427      0.00000
 k-point     6 :       0.5000    0.0000    0.5000
  band No.  band energies     occupation
    171       1.5389      2.00000
    172       1.5716      2.00000
    173       5.1036      0.00000
    174       5.2458      0.00000
 k-point     7 :       0.0000    0.5000    0.5000
  band No.  band energies     occupation
    171       1.4908      2.00000
    172       1.5638      2.00000
    173       5.2314      0.00000
    174       5.2541      0.00000
 k-point     8 :       0.5000    0.5000    0.5000
  band No.  band energies     occupation
    171       1.7749      2.00000
    172       1.8046      2.00000
    173       5.1771      0.00000
    174       5.2404      0.00000
 k-point     9 :       0.3333    0.3333    0.0000
  band No.  band energies     occupation
    171       1.4925      2.00000
    172       1.9371      2.00000
    173       5.1119      0.00000
    174       5.1617      0.00000
 k-point    10 :       0.0000    0.3333    0.0000
  band No.  band energies     occupation
    171       1.5989      2.00000
    172       1.6410      2.00000
    173       4.8256      0.00000
    174       4.9381      0.00000
```

The valence top lies at (0.5, 0.5, 0) and the conduction bottom at (0, 0.5, 0), so the gap is 4.8242 − 2.0166 = 2.808 eV. Among these points the least direct gap is 3.156 eV, at (0.5, 0, 0). At the same settings the hybrid thus changes the gap by +0.499 eV. Those settings, with no rVV10, a lower cutoff and fewer points, take the gap from r²SCAN+rVV10's 2.335 to 2.309 eV, which no error bar here covers. Against the gap of the spectrum's own bands, HSE06's lies 2.8076 − 2.3346 = 0.4730 eV higher. Moving all their empty levels up by that puts their least direct gap at 2.585 + 0.473 = 3.06 eV.

For an error bar both were run again on a 2×1×1 mesh. First r²SCAN, then HSE06:

```
 k-point     3 :       0.3333    0.3333    0.0000
  band No.  band energies     occupation
    171       1.9817      2.00000
    172       2.3429      2.00000
    173       5.0042      0.00000
    174       5.0484      0.00000
 k-point     4 :       0.0000    0.3333    0.0000
  band No.  band energies     occupation
    171       2.0460      2.00000
    172       2.0989      2.00000
    173       4.7366      0.00000
    174       4.8488      0.00000
```

```
 k-point     3 :       0.3333    0.3333    0.0000
  band No.  band energies     occupation
    171       1.4740      2.00000
    172       1.9279      2.00000
    173       5.1101      0.00000
    174       5.1604      0.00000
 k-point     4 :       0.0000    0.3333    0.0000
  band No.  band energies     occupation
    171       1.5805      2.00000
    172       1.6258      2.00000
    173       4.8269      0.00000
    174       4.9388      0.00000
```

Here the gaps are 4.7366 − 2.3429 = 2.394 eV and 4.8269 − 1.9279 = 2.899 eV, so the hybrid's change is +0.505 eV. HSE06's gaps on the two meshes differ by |2.8076 − 2.8990| = 0.0914 eV.

Heavy atoms' orbitals make up part of the band edges, so r²SCAN was also run with spinors and spin–orbit coupling, self-consistently on a 2×2×2 mesh with the band edges' own points added. Without the coupling it gave edges that are already printed above. These are the edges with it, where each level holds one electron.

```
 k-point     4 :       0.5000    0.5000    0.0000
  band No.  band energies     occupation
    341       1.9632      1.00000
    342       1.9632      1.00000
    343       2.4027      1.00000
    344       2.4027      1.00000
    345       4.9773      0.00000
    346       4.9773      0.00000
    347       5.0027      0.00000
    348       5.0027      0.00000
 k-point    10 :       0.0000    0.3333    0.0000
  band No.  band energies     occupation
    341       2.0486      1.00000
    342       2.0646      1.00000
    343       2.0916      1.00000
    344       2.0977      1.00000
    345       4.6439      0.00000
    346       4.6512      0.00000
    347       4.7583      0.00000
    348       4.7645      0.00000
```

The gap goes from 4.7341 − 2.4254 = 2.309 eV to 4.6439 − 2.4027 = 2.241 eV, a change of -0.067 eV. Added to HSE06's gap, that gives 2.74 eV. The spectrum below leaves the coupling out.

#### Which transitions are allowed

A transition's oscillator strength along an axis is f = ΔE |r|² / (ħ²/2m), with r the dipole between its two states, read from VASP's file WAVEDER. It is added up over degenerate levels, for one spin. ħ²/2m is 3.810 eV Å². Here and below, physical constants are CODATA's. V1 is the highest filled band and C1 the lowest empty one. Here a transition counts as allowed if f reaches 0.05 along some axis, as forbidden if it stays under 0.001, and as weak in between. These are the lowest at the points of the further run, among those from at most the 11 highest filled bands to at most the 7 lowest empty ones, with r²SCAN+rVV10's own energies.

At Γ:

| ΔE (eV) | From | To | r² along x, y, z (Å²) | f along x | f along y | f along z | Kind |
| --- | --- | --- | --- | --- | --- | --- | --- |
| 2.585 | V1 (O p 52%, Pb s 18% and Au d 17%) | C1 (Pb p 40%, O p 22% and Au p 17%) | 0.6198, 0.0302, 0.4076 | 0.4205 | 0.0205 | 0.2766 | allowed |
| 2.608 | V2 (O p 49%, Pb s 19% and Au d 17%) | C1 (Pb p 40%, O p 22% and Au p 17%) | 0.4160, 0.0332, 0.1228 | 0.2848 | 0.0227 | 0.0841 | allowed |
| 2.637 | V1 (O p 52%, Pb s 18% and Au d 17%) | C2 (Pb p 38%, O p 21% and Au p 16%) | 0.5406, 0.0601, 0.1415 | 0.3741 | 0.0416 | 0.0979 | allowed |
| 2.660 | V2 (O p 49%, Pb s 19% and Au d 17%) | C2 (Pb p 38%, O p 21% and Au p 16%) | 1.0435, 0.1279, 0.5030 | 0.7285 | 0.0893 | 0.3512 | allowed |
| 2.661 | V3 (O p 57%, Pb s 17% and Au d 15%) | C1 (Pb p 40%, O p 22% and Au p 17%) | 0.5076, 0.0818, 0.1992 | 0.3545 | 0.0571 | 0.1392 | allowed |
| 2.713 | V3 (O p 57%, Pb s 17% and Au d 15%) | C2 (Pb p 38%, O p 21% and Au p 16%) | 0.0086, 0.0022, 0.0002 | 0.0062 | 0.0016 | 0.0001 | weak |
| 2.898 | V4 (O p 50%, Au d 20%, Pb s 12% and Pb p 11%) | C1 (Pb p 40%, O p 22% and Au p 17%) | 0.0003, 0.0006, 0.0002 | 0.0002 | 0.0004 | 0.0002 | forbidden |
| 2.949 | V4 (O p 50%, Au d 20%, Pb s 12% and Pb p 11%) | C2 (Pb p 38%, O p 21% and Au p 16%) | 0.0000, 0.0029, 0.0209 | 0.0000 | 0.0023 | 0.0162 | weak |
| 3.137 | V5 (O p 56%, Au d 20% and Pb s 12%) | C1 (Pb p 40%, O p 22% and Au p 17%) | 0.0019, 0.0052, 0.0078 | 0.0015 | 0.0043 | 0.0064 | weak |
| 3.161 | V6 (O p 48% and Au d 35%) | C1 (Pb p 40%, O p 22% and Au p 17%) | 0.0457, 0.0131, 0.0066 | 0.0379 | 0.0109 | 0.0054 | weak |
| 3.181 | V7 (O p 45% and Au d 35%) | C1 (Pb p 40%, O p 22% and Au p 17%) | 0.1292, 0.0014, 0.0269 | 0.1078 | 0.0011 | 0.0224 | allowed |
| 3.188 | V5 (O p 56%, Au d 20% and Pb s 12%) | C2 (Pb p 38%, O p 21% and Au p 16%) | 0.1126, 0.0185, 0.1976 | 0.0942 | 0.0154 | 0.1653 | allowed |

At (0.333, 0.333, 0):

| ΔE (eV) | From | To | r² along x, y, z (Å²) | f along x | f along y | f along z | Kind |
| --- | --- | --- | --- | --- | --- | --- | --- |
| 2.602 | V1 (O p 56%, Pb s 21% and Au d 12%) | C1 (O p 28%, Pb p 28%, Au p 14% and Pb s 14%) | 0.0082, 0.0064, 0.0013 | 0.0056 | 0.0044 | 0.0009 | weak |
| 2.646 | V1 (O p 56%, Pb s 21% and Au d 12%) | C2 (Pb p 27%, O p 26%, Pb s 15% and Au p 14%) | 0.0086, 0.0003, 0.0042 | 0.0060 | 0.0002 | 0.0029 | weak |
| 2.978 | V2 (O p 59%, Pb s 17% and Au d 13%) | C1 (O p 28%, Pb p 28%, Au p 14% and Pb s 14%) | 0.1974, 0.0110, 0.0727 | 0.1542 | 0.0086 | 0.0568 | allowed |
| 3.022 | V2 (O p 59%, Pb s 17% and Au d 13%) | C2 (Pb p 27%, O p 26%, Pb s 15% and Au p 14%) | 0.0176, 0.1759, 0.0016 | 0.0140 | 0.1395 | 0.0013 | allowed |
| 3.034 | V3 (O p 61%, Pb s 15% and Au d 14%) | C1 (O p 28%, Pb p 28%, Au p 14% and Pb s 14%) | 0.0196, 0.1024, 0.0027 | 0.0156 | 0.0815 | 0.0021 | allowed |
| 3.078 | V3 (O p 61%, Pb s 15% and Au d 14%) | C2 (Pb p 27%, O p 26%, Pb s 15% and Au p 14%) | 0.0891, 0.0091, 0.0637 | 0.0720 | 0.0074 | 0.0515 | allowed |
| 3.190 | V4 (O p 53%, Au d 24% and Pb s 13%) | C1 (O p 28%, Pb p 28%, Au p 14% and Pb s 14%) | 0.0324, 0.0002, 0.0014 | 0.0272 | 0.0001 | 0.0012 | weak |
| 3.234 | V4 (O p 53%, Au d 24% and Pb s 13%) | C2 (Pb p 27%, O p 26%, Pb s 15% and Au p 14%) | 0.0016, 0.0028, 0.0003 | 0.0014 | 0.0024 | 0.0002 | weak |
| 3.279 | V1 (O p 56%, Pb s 21% and Au d 12%) | C3 (O p 31%, Au d 30% and Pb p 14%) | 0.1137, 0.1791, 0.0008 | 0.0978 | 0.1541 | 0.0007 | allowed |
| 3.364 | V5 (O p 53%, Au d 22% and Pb s 13%) | C1 (O p 28%, Pb p 28%, Au p 14% and Pb s 14%) | 0.0798, 0.0004, 0.0205 | 0.0704 | 0.0003 | 0.0181 | allowed |
| 3.404 | V6 (O p 52% and Au d 29%) | C1 (O p 28%, Pb p 28%, Au p 14% and Pb s 14%) | 0.0885, 0.0099, 0.0572 | 0.0791 | 0.0089 | 0.0511 | allowed |
| 3.408 | V5 (O p 53%, Au d 22% and Pb s 13%) | C2 (Pb p 27%, O p 26%, Pb s 15% and Au p 14%) | 0.1032, 0.0112, 0.0573 | 0.0923 | 0.0100 | 0.0512 | allowed |

At (0, 0.333, 0):

| ΔE (eV) | From | To | r² along x, y, z (Å²) | f along x | f along y | f along z | Kind |
| --- | --- | --- | --- | --- | --- | --- | --- |
| 2.585 | V1 (O p 58%, Pb s 18% and Au d 12%) | C1 (Pb p 37%, O p 23% and Au p 16%) | 0.3322, 0.0457, 0.1905 | 0.2255 | 0.0310 | 0.1293 | allowed |
| 2.644 | V2 (O p 49%, Pb s 19% and Au d 18%) | C1 (Pb p 37%, O p 23% and Au p 16%) | 0.2595, 0.0238, 0.1999 | 0.1801 | 0.0165 | 0.1387 | allowed |
| 2.700 | V1 (O p 58%, Pb s 18% and Au d 12%) | C2 (Pb p 36%, O p 22% and Au p 16%) | 0.1386, 0.0299, 0.1013 | 0.0983 | 0.0212 | 0.0718 | allowed |
| 2.709 | V3 (O p 55%, Pb s 18% and Au d 15%) | C1 (Pb p 37%, O p 23% and Au p 16%) | 0.8666, 0.0307, 0.3150 | 0.6161 | 0.0218 | 0.2239 | allowed |
| 2.759 | V2 (O p 49%, Pb s 19% and Au d 18%) | C2 (Pb p 36%, O p 22% and Au p 16%) | 1.1791, 0.0526, 0.3696 | 0.8538 | 0.0381 | 0.2677 | allowed |
| 2.824 | V3 (O p 55%, Pb s 18% and Au d 15%) | C2 (Pb p 36%, O p 22% and Au p 16%) | 0.1337, 0.0033, 0.1308 | 0.0991 | 0.0025 | 0.0970 | allowed |
| 2.929 | V4 (O p 52%, Au d 19% and Pb s 14%) | C1 (Pb p 37%, O p 23% and Au p 16%) | 0.0018, 0.0039, 0.0114 | 0.0014 | 0.0030 | 0.0087 | weak |
| 3.044 | V4 (O p 52%, Au d 19% and Pb s 14%) | C2 (Pb p 36%, O p 22% and Au p 16%) | 0.0100, 0.0021, 0.0562 | 0.0080 | 0.0017 | 0.0449 | weak |
| 3.107 | V5 (O p 58%, Au d 20% and Pb s 11%) | C1 (Pb p 37%, O p 23% and Au p 16%) | 0.0023, 0.0038, 0.0007 | 0.0018 | 0.0031 | 0.0006 | weak |
| 3.193 | V6 (O p 48% and Au d 35%) | C1 (Pb p 37%, O p 23% and Au p 16%) | 0.0403, 0.0077, 0.0067 | 0.0338 | 0.0065 | 0.0056 | weak |
| 3.222 | V5 (O p 58%, Au d 20% and Pb s 11%) | C2 (Pb p 36%, O p 22% and Au p 16%) | 0.1227, 0.0044, 0.2029 | 0.1037 | 0.0037 | 0.1716 | allowed |
| 3.232 | V7 (O p 54%, Au d 22% and Pb s 12%) | C1 (Pb p 37%, O p 23% and Au p 16%) | 0.1535, 0.0042, 0.0880 | 0.1302 | 0.0036 | 0.0746 | allowed |

The lowest transition, at Γ, goes from O p 52%, Pb s 18% and Au d 17% to Pb p 40%, O p 22% and Au p 17%. It is allowed, with f = 0.420 along x.

#### The spectrum

These are rows of VASP's imaginary part, every 0.1 eV and then every 0.5, on the 3×3×3 mesh, from just under the gap, before any shift.

```
  frequency dependent IMAGINARY DIELECTRIC FUNCTION (independent particle, no local field effects) density-density
     E(ev)      X         Y         Z        XY        YZ        ZX
    2.300000    0.000000    0.000000    0.000000    0.000000    0.000000    0.000000
    2.400000    0.000000    0.000000    0.000000    0.000000    0.000000    0.000000
    2.500000    0.000000    0.000000    0.000000    0.000000    0.000000    0.000000
    2.600000    0.916421    0.113292    0.400399    0.289705    0.134688    0.497302
    2.700000    2.153576    0.414899    0.652741    0.774269    0.032674    0.343758
    2.800000    2.940814    0.573371    1.140052    0.917994   -0.018842    0.151932
    2.900000    3.107708    1.671487    3.996180    0.195433    0.349350   -1.034507
    3.000000    2.411676    0.866731    3.689220    0.358157   -0.240011    0.225542
    3.100000    2.501995    0.691398    3.983063    0.423699   -0.097205    0.235404
    3.200000    2.068311    1.286346    2.932009    0.459066    0.030885   -0.560082
    3.300000    2.821377    1.050842    2.010130   -0.047123    0.063435   -0.269011
    3.400000    3.579076    0.824818    3.438530    0.295520    0.135038    0.078435
    3.500000    6.571953    1.275295    3.752833    0.041001    0.381337    0.151086
    3.600000    6.807888    1.296437    3.864437    0.983730    0.256643    0.915782
    3.700000    5.797553    1.289001    4.856206    0.352327    0.092104    0.716783
    3.800000    7.934988    1.484334    5.970155   -0.231413    0.560192   -0.162398
    3.900000    6.881762    1.729731    6.655304   -0.176720    0.162711   -0.730080
    4.000000    5.754358    2.318691    6.306229    0.152784   -0.189811   -0.625909
    4.100000    6.273247    2.170362    4.929579    0.190816   -0.087764   -0.181068
    4.200000    7.341971    3.384317    6.926203    0.400955   -0.042727   -0.076225
    4.300000    7.720719    3.801445    6.655466    0.516966    0.089176    0.762661
    4.400000    6.321833    4.555854    6.968715    0.333159    0.393586    0.730067
    4.500000    7.603016    5.004733    6.314348    0.411731    0.454941    0.396606
    4.600000    6.493766    4.451913    6.025536   -0.037296    0.187318   -0.188348
    4.700000    6.108120    4.630046    5.810157   -0.422396   -0.270246   -0.013107
    4.800000    5.995582    4.323615    6.342976   -0.166752   -0.103334   -0.037242
    4.900000    6.029497    4.264072    6.180754    0.279366   -0.388975    0.206168
    5.000000    6.112581    4.232603    5.640530    0.091258   -0.146010    0.127398
    5.100000    5.169577    4.356247    5.417479   -0.235504   -0.124503   -0.105147
    5.200000    4.890962    5.097153    5.507265   -0.420449   -0.259284   -0.052697
    5.300000    4.964302    5.395134    4.842673   -0.185173   -0.226833    0.118795
    5.400000    4.899881    4.971245    4.007246   -0.667574   -0.218306    0.130698
    5.500000    4.784721    5.788342    4.447213   -0.845073   -0.174978    0.339864
    5.600000    5.085757    5.874952    4.098768   -0.669198   -0.130094    0.107142
    5.700000    4.514074    6.372113    3.984429   -0.445985   -0.436771    0.124403
    5.800000    4.633191    7.164355    3.790137    0.040741   -0.128579    0.121352
    5.900000    4.620809    6.232469    4.154472   -0.122539   -0.291113   -0.010739
    6.000000    4.488299    7.100088    4.601195   -0.235977   -0.012357    0.142442
    6.100000    4.162643    6.570072    4.609944    0.010566   -0.311471   -0.080085
    6.200000    3.841742    6.378482    3.889346    0.118094   -0.321842    0.008148
    6.300000    3.861522    6.422362    3.860396    0.026012   -0.464366    0.076727
    6.400000    3.735930    7.031267    4.057107   -0.293273   -0.343750   -0.224631
    6.500000    3.294966    6.569718    3.456817   -0.125264   -0.046876   -0.217351
    6.600000    3.184840    7.375657    3.564719   -0.059168   -0.181519   -0.094946
    6.700000    3.475555    7.736110    3.363792   -0.193054   -0.026344    0.036410
    6.800000    3.229512    6.201664    3.691697   -0.410782    0.099122   -0.087606
    6.900000    3.298932    6.096513    3.105222   -0.283402   -0.013497    0.077942
    7.000000    2.815478    4.961088    2.957027   -0.041099   -0.012662   -0.053058
    7.100000    2.638370    5.119403    2.795274    0.103093   -0.133082   -0.143998
    7.200000    2.632143    4.758786    2.677823    0.178743   -0.050849   -0.144793
    7.300000    2.932469    5.127425    3.052376    0.044380   -0.180269    0.155860
    7.400000    2.926609    4.338863    3.192158    0.078510   -0.261699    0.028355
    7.500000    2.892522    4.099123    3.316420    0.249410   -0.382539   -0.018776
    7.600000    2.701064    3.855416    3.170025    0.114768   -0.266623    0.243149
    7.700000    2.627863    3.572687    2.443550    0.018782   -0.107310    0.074643
    7.800000    2.809220    3.487507    2.711167    0.031333   -0.118599    0.007302
    7.900000    2.536782    3.484505    2.277507    0.053301   -0.070613   -0.166578
    8.000000    2.550478    3.634141    2.378703   -0.143006   -0.053106   -0.023229
    8.100000    2.447725    3.896794    2.512746   -0.070884    0.072297   -0.180287
    8.200000    2.150838    3.488911    2.262762   -0.084777    0.034129    0.003467
    8.300000    2.472505    3.930929    2.175520   -0.195724   -0.036218   -0.050051
    8.400000    2.303115    3.892635    2.274602   -0.192749    0.034763   -0.123682
    8.500000    2.051299    3.214186    2.020558   -0.117832   -0.166917   -0.018136
    8.600000    1.991622    3.205326    2.008916   -0.081779   -0.030896    0.017192
    8.700000    1.915866    3.095460    2.011491    0.030867   -0.051075   -0.018471
    8.800000    1.985612    3.019744    1.876798   -0.066824   -0.076074    0.088934
    8.900000    1.890404    3.019959    1.874123   -0.036215   -0.071743    0.127194
    9.000000    2.017872    3.005714    2.017638   -0.130016   -0.088105    0.092604
    9.100000    2.086931    3.040875    2.095765   -0.099790    0.029511    0.125047
    9.200000    2.016531    2.982777    1.881622   -0.019547    0.034340    0.094705
    9.300000    1.984169    2.612380    1.846329   -0.008359    0.017163    0.078785
    9.400000    1.815488    2.351278    2.107114   -0.053526   -0.015398    0.076146
    9.500000    2.067784    2.328945    2.223164   -0.057206    0.123318    0.146391
    9.600000    1.994854    2.388348    2.307792   -0.150600    0.109724    0.074700
    9.700000    2.143698    2.425411    2.190330   -0.050710    0.117945    0.081204
    9.800000    1.875528    2.270888    2.060143   -0.032123   -0.018804   -0.027896
    9.900000    1.961621    2.253893    2.138450    0.001479    0.144018    0.011557
   10.000000    1.857930    2.038513    1.925467    0.009043    0.048424   -0.118205
   10.100000    1.977066    2.055522    2.008062    0.021643    0.082325   -0.094813
   10.200000    1.784758    1.857911    2.200078    0.084220    0.027514   -0.058412
   10.300000    1.845868    2.007572    2.218596    0.071588    0.096665   -0.105316
   10.400000    1.884459    1.907709    2.069298    0.155408    0.049822    0.037803
   10.500000    1.881176    2.030248    2.216032    0.232665   -0.011131   -0.024443
   10.600000    1.825122    2.290753    2.183417    0.297133    0.006304   -0.082336
   10.700000    2.065409    2.310323    2.140162    0.359330    0.005557   -0.024570
   10.800000    1.915541    2.199136    1.984655    0.249757    0.089961    0.023755
   10.900000    1.868188    1.989863    2.101097    0.002873    0.154537   -0.050352
   11.000000    1.847810    1.968666    1.957389   -0.082507    0.110501   -0.090046
   11.100000    1.978872    1.917454    1.959983    0.051452    0.072631   -0.060163
   11.200000    1.678022    1.740163    1.774586    0.077616    0.066413   -0.005217
   11.300000    1.577640    1.646375    1.781227    0.065278    0.086701    0.059879
   11.400000    1.630611    1.595846    1.997955    0.092172    0.090247    0.072124
   11.500000    1.702114    1.500687    2.046325    0.152990    0.027441    0.052867
   11.600000    1.576750    1.583737    1.861234   -0.008013    0.004741    0.027839
   11.700000    1.623092    1.466154    1.802682    0.087420   -0.080375    0.005033
   11.800000    1.529898    1.481674    1.732879    0.101499   -0.048000    0.061832
   11.900000    1.528265    1.572491    1.888601    0.047682   -0.003854    0.025175
   12.000000    1.509396    1.374486    1.628621    0.062751   -0.005573   -0.067375
   12.100000    1.460376    1.357436    1.630645   -0.011913   -0.043465   -0.078741
   12.200000    1.460954    1.302027    1.504834   -0.054525   -0.023262    0.020917
   12.300000    1.365879    1.402562    1.400973    0.045792   -0.036676   -0.036053
   12.400000    1.255226    1.349392    1.377604   -0.020683    0.034037   -0.063452
   12.500000    1.259700    1.359891    1.402785   -0.008104   -0.062731    0.020284
   13.000000    1.263510    1.253674    1.460980   -0.032901   -0.100478   -0.015077
   13.500000    1.254022    1.179647    1.258558   -0.055967   -0.051557    0.019789
   14.000000    1.242694    1.019655    1.361464   -0.046307   -0.026092   -0.014295
   14.500000    1.361435    1.069652    1.381362   -0.005846   -0.051133    0.093381
   15.000000    1.368823    0.931893    1.441727    0.028375    0.032846    0.083706
   15.500000    1.290327    0.876594    1.340440    0.055800   -0.017849    0.017965
   16.000000    1.302067    0.792825    1.312066    0.044658   -0.000153    0.034954
   16.500000    1.215071    0.820145    1.145662    0.060901    0.024720    0.080074
   17.000000    1.121323    0.866143    1.159147    0.032238    0.019967   -0.009053
   17.500000    1.043897    0.767611    0.957553    0.058029    0.014596    0.039250
   18.000000    0.944127    0.813865    0.931867    0.029430    0.014634    0.054493
   18.500000    0.998042    0.939660    1.061617    0.082313   -0.031371    0.003111
   19.000000    0.888655    0.853684    0.957816    0.016259   -0.004288    0.007206
   19.500000    1.157926    1.159715    1.179792   -0.041912   -0.035219    0.040910
   20.000000    0.963704    0.995662    1.018952   -0.042928    0.038164    0.030515
   20.500000    0.908981    0.914154    0.993558   -0.003554   -0.026697    0.030481
   21.000000    1.212155    1.086775    0.978342    0.009208    0.037074    0.020720
   21.500000    1.332129    1.284566    1.180607    0.007707    0.112815    0.004997
   22.000000    1.558747    1.567497    1.428264   -0.041699    0.096747    0.028344
   22.500000    1.327902    1.586645    1.429809   -0.015165   -0.104750   -0.082749
   23.000000    1.226476    1.432148    1.757628    0.099907   -0.154178   -0.055034
   23.500000    0.847719    1.134206    0.954797   -0.005106   -0.055372   -0.067439
   24.000000    0.808397    0.839118    0.805059   -0.044892   -0.011582   -0.012254
   24.500000    0.938721    0.833479    0.767495   -0.042367    0.017611    0.056333
```

Every transition under 30 eV was moved up by the 0.473 eV that brings the gap to HSE06's, with its dipole kept, and ε₁ was found again. That takes the mean static permittivity from 5.08 to 4.77, with principal values from 4.46 to 5.02.

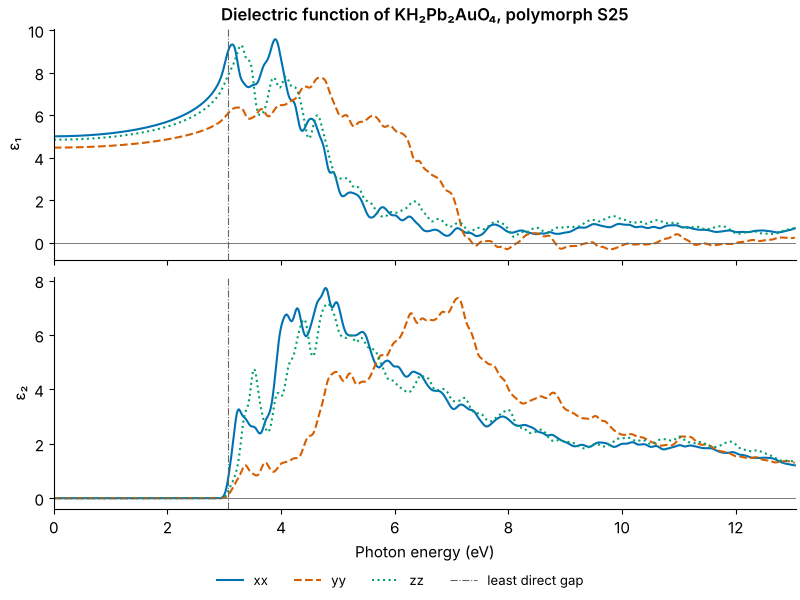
The real (top) and imaginary (bottom) diagonal parts of the dielectric tensor from independent transitions in r²SCAN+rVV10, moved up by 0.47 eV to HSE06's gap, smoothed by 0.05 eV.

The table gives the tensor that results, in the axes above, each value as a mean over 0.02 eV. The complex index is n + ik = √ε, the absorption coefficient is α = 4πk/λ, and the reflectance face on is |(√ε − 1)/(√ε + 1)|². In the table n, k and α are those of the mean of the tensor's diagonal, and R is the mean over its three principal polarisations.

| Energy (eV) | ε₁ xx | ε₁ yy | ε₁ zz | ε₁ xy | ε₁ xz | ε₁ yz | ε₂ xx | ε₂ yy | ε₂ zz | ε₂ xy | ε₂ xz | ε₂ yz | n | k | α (1/µm) | R (%) |
| --- | --- | --- | --- | --- | --- | --- | --- | --- | --- | --- | --- | --- | --- | --- | --- | --- |
| 0.0 | 5.00 | 4.47 | 4.84 | 0.08 | 0.04 | -0.01 | 0.00 | 0.00 | 0.00 | 0.00 | 0.00 | 0.00 | 2.185 | 0.000 | 0.00 | 13.8 |
| 0.5 | 5.04 | 4.49 | 4.88 | 0.08 | 0.04 | -0.01 | 0.00 | 0.00 | 0.00 | 0.00 | 0.00 | 0.00 | 2.191 | 0.000 | 0.00 | 13.9 |
| 1.0 | 5.15 | 4.56 | 4.97 | 0.09 | 0.04 | -0.01 | 0.00 | 0.00 | 0.00 | 0.00 | 0.00 | 0.00 | 2.212 | 0.000 | 0.00 | 14.2 |
| 1.5 | 5.35 | 4.67 | 5.16 | 0.10 | 0.04 | -0.01 | 0.00 | 0.00 | 0.00 | 0.00 | 0.00 | 0.00 | 2.249 | 0.000 | 0.00 | 14.8 |
| 2.0 | 5.69 | 4.86 | 5.46 | 0.13 | 0.05 | -0.01 | 0.00 | 0.00 | 0.00 | 0.00 | 0.00 | 0.00 | 2.311 | 0.000 | 0.00 | 15.6 |
| 2.1 | 5.79 | 4.91 | 5.55 | 0.14 | 0.05 | 0.00 | 0.00 | 0.00 | 0.00 | 0.00 | 0.00 | 0.00 | 2.327 | 0.000 | 0.00 | 15.9 |
| 2.2 | 5.90 | 4.96 | 5.64 | 0.15 | 0.05 | 0.00 | 0.00 | 0.00 | 0.00 | 0.00 | 0.00 | 0.00 | 2.346 | 0.000 | 0.00 | 16.1 |
| 2.3 | 6.02 | 5.03 | 5.75 | 0.16 | 0.05 | 0.00 | 0.00 | 0.00 | 0.00 | 0.00 | 0.00 | 0.00 | 2.366 | 0.000 | 0.00 | 16.4 |
| 2.4 | 6.16 | 5.09 | 5.87 | 0.18 | 0.05 | 0.00 | 0.00 | 0.00 | 0.00 | 0.00 | 0.00 | 0.00 | 2.389 | 0.000 | 0.00 | 16.8 |
| 2.5 | 6.32 | 5.17 | 6.01 | 0.20 | 0.06 | 0.00 | 0.00 | 0.00 | 0.00 | 0.00 | 0.00 | 0.00 | 2.416 | 0.000 | 0.00 | 17.1 |
| 2.6 | 6.52 | 5.26 | 6.18 | 0.22 | 0.06 | 0.01 | 0.00 | 0.00 | 0.00 | 0.00 | 0.00 | 0.00 | 2.446 | 0.000 | 0.00 | 17.6 |
| 2.7 | 6.76 | 5.36 | 6.38 | 0.25 | 0.07 | 0.01 | 0.00 | 0.00 | 0.00 | 0.00 | 0.00 | 0.00 | 2.483 | 0.000 | 0.00 | 18.1 |
| 2.8 | 7.06 | 5.48 | 6.62 | 0.30 | 0.08 | 0.02 | 0.00 | 0.00 | 0.00 | 0.00 | 0.00 | 0.00 | 2.527 | 0.000 | 0.00 | 18.7 |
| 2.9 | 7.48 | 5.63 | 6.94 | 0.37 | 0.11 | 0.03 | 0.00 | 0.00 | 0.00 | 0.00 | 0.00 | 0.00 | 2.585 | 0.000 | 0.00 | 19.4 |
| 3.0 | 8.19 | 5.85 | 7.41 | 0.54 | 0.19 | 0.05 | 0.00 | 0.00 | 0.00 | 0.00 | 0.00 | 0.00 | 2.674 | 0.000 | 0.00 | 20.6 |
| 3.1 | 9.29 | 6.20 | 8.02 | 0.83 | 0.11 | 0.03 | 1.34 | 0.23 | 0.50 | 0.46 | 0.56 | 0.13 | 2.802 | 0.123 | 3.86 | 22.3 |
| 3.2 | 9.65 | 6.45 | 8.66 | 0.77 | -0.26 | 0.00 | 2.90 | 0.57 | 0.83 | 1.06 | 0.31 | 0.01 | 2.884 | 0.249 | 8.07 | 23.7 |
| 3.3 | 7.60 | 6.55 | 9.91 | -0.45 | -0.89 | 0.23 | 2.40 | 0.73 | 1.93 | 0.53 | -0.28 | 0.13 | 2.848 | 0.296 | 9.91 | 23.3 |
| 3.4 | 7.18 | 5.58 | 7.81 | -0.02 | 0.78 | -0.32 | 2.86 | 1.17 | 2.90 | 0.30 | -0.50 | 0.25 | 2.654 | 0.435 | 15.00 | 21.5 |
| 3.5 | 7.65 | 5.94 | 8.89 | -0.04 | 0.29 | -0.06 | 2.58 | 1.01 | 5.77 | 0.31 | 0.13 | -0.30 | 2.794 | 0.559 | 19.81 | 23.9 |
| 3.6 | 7.42 | 6.20 | 5.90 | -0.07 | -0.37 | 0.22 | 2.40 | 0.71 | 3.62 | 0.45 | 0.10 | -0.04 | 2.588 | 0.433 | 15.82 | 21.1 |
| 3.7 | 8.82 | 6.34 | 6.05 | -0.33 | 0.23 | 0.11 | 2.79 | 1.48 | 2.91 | 0.45 | -0.66 | 0.14 | 2.695 | 0.444 | 16.64 | 22.2 |
| 3.8 | 8.86 | 5.93 | 7.44 | 0.17 | 0.48 | 0.09 | 2.83 | 0.98 | 2.24 | 0.30 | -0.22 | 0.03 | 2.747 | 0.367 | 14.15 | 22.3 |
| 3.9 | 9.80 | 6.39 | 7.99 | -0.15 | 0.62 | 0.23 | 4.79 | 0.94 | 4.05 | 0.30 | 0.37 | 0.21 | 2.894 | 0.564 | 22.28 | 25.0 |
| 4.0 | 8.31 | 6.46 | 7.09 | 0.45 | 0.60 | -0.06 | 6.62 | 1.33 | 3.41 | 0.42 | 0.32 | 0.35 | 2.784 | 0.680 | 27.56 | 24.6 |
| 4.1 | 7.25 | 6.51 | 8.27 | -0.43 | 0.27 | -0.15 | 7.37 | 1.36 | 4.93 | 0.94 | 1.51 | 0.22 | 2.827 | 0.806 | 33.49 | 26.4 |
| 4.2 | 6.75 | 6.77 | 7.14 | -0.79 | -0.93 | -0.03 | 6.50 | 1.54 | 5.13 | 0.15 | 0.54 | 0.08 | 2.743 | 0.800 | 34.07 | 25.7 |
| 4.3 | 4.86 | 6.83 | 7.03 | -0.30 | -1.15 | -0.18 | 8.45 | 1.46 | 6.68 | -0.15 | -0.96 | 0.68 | 2.700 | 1.025 | 44.66 | 27.7 |
| 4.4 | 4.84 | 7.46 | 6.15 | 0.10 | 0.14 | -0.46 | 5.86 | 1.92 | 6.78 | 0.08 | -0.55 | 0.09 | 2.644 | 0.918 | 40.92 | 26.2 |
| 4.5 | 5.91 | 7.15 | 4.34 | -0.07 | 0.47 | -0.11 | 6.39 | 2.40 | 5.20 | 0.15 | -0.37 | -0.03 | 2.573 | 0.906 | 41.34 | 25.1 |
| 4.6 | 6.00 | 7.74 | 6.01 | -0.06 | 0.49 | -0.05 | 7.09 | 2.42 | 5.22 | 0.09 | -0.13 | -0.08 | 2.720 | 0.902 | 42.06 | 26.5 |
| 4.7 | 4.81 | 7.58 | 5.49 | -0.05 | 0.85 | -0.05 | 7.00 | 3.24 | 6.99 | 0.53 | 0.05 | 0.03 | 2.668 | 1.076 | 51.27 | 28.0 |
| 4.8 | 3.90 | 7.72 | 4.83 | -0.40 | 0.41 | 0.21 | 8.57 | 4.40 | 7.32 | 0.52 | 1.03 | 0.48 | 2.663 | 1.269 | 61.75 | 30.0 |
| 4.9 | 3.67 | 6.70 | 3.81 | -0.40 | -0.04 | -0.26 | 6.21 | 4.40 | 6.24 | 0.33 | 0.62 | 0.31 | 2.457 | 1.144 | 56.80 | 26.7 |
| 5.0 | 2.40 | 5.94 | 2.80 | -0.69 | -0.63 | -0.47 | 7.29 | 4.64 | 5.73 | 0.37 | 0.19 | 0.35 | 2.310 | 1.274 | 64.57 | 27.8 |
| 5.1 | 2.00 | 5.88 | 2.96 | -0.76 | -0.19 | -0.63 | 6.18 | 3.87 | 5.84 | -0.02 | -0.16 | 0.10 | 2.239 | 1.183 | 61.14 | 26.3 |
| 5.2 | 2.39 | 5.93 | 3.11 | -0.42 | 0.03 | -0.35 | 5.88 | 4.68 | 5.84 | -0.49 | 0.13 | -0.23 | 2.288 | 1.194 | 62.92 | 26.1 |
| 5.3 | 2.27 | 5.27 | 2.15 | -0.02 | -0.05 | -0.33 | 5.89 | 3.99 | 5.32 | 0.03 | -0.07 | -0.02 | 2.149 | 1.179 | 63.33 | 25.2 |
| 5.4 | 2.17 | 5.73 | 2.39 | -0.40 | -0.06 | -0.21 | 6.05 | 4.33 | 6.17 | 0.20 | 0.17 | -0.29 | 2.228 | 1.238 | 67.78 | 26.7 |
| 5.5 | 1.38 | 5.75 | 1.94 | -0.66 | -0.27 | -0.30 | 6.07 | 4.16 | 5.57 | -0.01 | 0.04 | -0.30 | 2.133 | 1.234 | 68.81 | 26.7 |
| 5.6 | 1.23 | 6.07 | 1.90 | -0.68 | 0.03 | -0.28 | 5.19 | 4.55 | 5.43 | -0.34 | -0.09 | -0.20 | 2.119 | 1.193 | 67.70 | 26.1 |
| 5.7 | 1.42 | 5.89 | 1.26 | -0.35 | 0.14 | -0.10 | 4.63 | 5.05 | 5.29 | -0.33 | -0.01 | -0.23 | 2.075 | 1.203 | 69.49 | 25.8 |
| 5.8 | 1.75 | 5.36 | 1.29 | -0.61 | 0.09 | -0.09 | 5.08 | 5.31 | 4.77 | -0.40 | 0.09 | -0.18 | 2.071 | 1.219 | 71.67 | 25.5 |
| 5.9 | 1.40 | 5.72 | 1.51 | -0.48 | 0.16 | -0.12 | 5.32 | 5.33 | 4.23 | -0.83 | 0.28 | -0.20 | 2.075 | 1.195 | 71.46 | 25.0 |
| 6.0 | 1.32 | 5.20 | 1.25 | 0.09 | -0.13 | -0.15 | 4.70 | 5.81 | 4.40 | -0.78 | 0.35 | -0.21 | 2.024 | 1.228 | 74.66 | 25.0 |
| 6.1 | 0.89 | 5.13 | 1.49 | 0.23 | -0.12 | -0.21 | 4.78 | 5.86 | 4.08 | -0.69 | 0.15 | -0.19 | 2.002 | 1.225 | 75.74 | 25.0 |
| 6.2 | 1.09 | 4.93 | 1.58 | 0.54 | -0.20 | 0.07 | 4.39 | 6.14 | 3.91 | -0.15 | 0.13 | -0.38 | 1.996 | 1.206 | 75.76 | 24.4 |
| 6.3 | 1.28 | 4.07 | 2.02 | 0.05 | -0.30 | -0.06 | 4.73 | 6.97 | 3.93 | -0.14 | -0.05 | -0.14 | 2.027 | 1.285 | 82.08 | 25.1 |
| 6.4 | 0.94 | 3.86 | 2.08 | 0.06 | -0.01 | 0.01 | 4.36 | 5.96 | 4.03 | -0.18 | 0.04 | -0.18 | 1.950 | 1.227 | 79.61 | 24.1 |
| 6.5 | 0.54 | 3.24 | 1.27 | 0.30 | -0.27 | -0.16 | 4.43 | 6.73 | 4.17 | -0.13 | 0.04 | -0.14 | 1.879 | 1.360 | 89.59 | 26.4 |
| 6.6 | 0.55 | 3.41 | 1.09 | 0.16 | -0.16 | -0.12 | 4.09 | 6.70 | 4.57 | 0.06 | -0.03 | -0.31 | 1.881 | 1.362 | 91.11 | 26.6 |
| 6.7 | 0.68 | 3.23 | 1.11 | -0.07 | -0.12 | -0.04 | 3.99 | 6.56 | 3.92 | 0.06 | 0.02 | -0.36 | 1.841 | 1.310 | 88.96 | 25.1 |
| 6.8 | 0.55 | 3.12 | 1.19 | -0.11 | -0.30 | 0.16 | 4.03 | 6.76 | 4.13 | -0.04 | -0.01 | -0.42 | 1.851 | 1.344 | 92.61 | 25.9 |
| 6.9 | 0.31 | 2.30 | 0.96 | -0.03 | -0.19 | 0.33 | 3.69 | 6.53 | 4.02 | -0.33 | -0.31 | -0.13 | 1.744 | 1.360 | 95.13 | 25.9 |
| 7.0 | 0.43 | 2.44 | 0.81 | 0.08 | 0.08 | 0.13 | 3.25 | 6.86 | 3.49 | -0.04 | -0.20 | -0.13 | 1.721 | 1.317 | 93.43 | 24.7 |
| 7.1 | 0.84 | 1.62 | 0.97 | -0.01 | 0.17 | 0.21 | 3.36 | 7.24 | 3.61 | 0.00 | -0.06 | -0.16 | 1.734 | 1.366 | 98.29 | 25.0 |
| 7.2 | 0.55 | 0.14 | 1.13 | -0.04 | -0.07 | 0.22 | 3.42 | 7.07 | 3.66 | -0.14 | -0.02 | 0.02 | 1.637 | 1.440 | 105.06 | 26.5 |
| 7.3 | 0.45 | 0.26 | 0.34 | 0.10 | 0.06 | 0.05 | 3.18 | 6.40 | 3.35 | -0.48 | -0.07 | 0.11 | 1.529 | 1.410 | 104.35 | 26.2 |
| 7.4 | 0.29 | -0.32 | 0.62 | 0.38 | -0.04 | 0.00 | 3.37 | 5.95 | 3.21 | -0.16 | 0.06 | -0.04 | 1.479 | 1.411 | 105.83 | 26.5 |
| 7.5 | 0.41 | 0.17 | 0.84 | 0.17 | -0.14 | 0.08 | 2.93 | 5.20 | 3.28 | -0.17 | -0.19 | 0.22 | 1.467 | 1.296 | 98.51 | 24.0 |
| 7.6 | 0.55 | 0.01 | 0.71 | 0.28 | 0.06 | -0.07 | 2.52 | 5.00 | 2.86 | 0.18 | -0.16 | -0.13 | 1.399 | 1.237 | 95.30 | 22.4 |
| 7.7 | 0.85 | 0.17 | 0.93 | 0.07 | 0.27 | -0.09 | 2.76 | 4.96 | 2.76 | 0.13 | 0.00 | -0.06 | 1.450 | 1.205 | 94.05 | 21.7 |
| 7.8 | 0.84 | -0.38 | 0.97 | 0.09 | 0.04 | -0.14 | 2.98 | 4.78 | 2.97 | 0.08 | 0.14 | -0.24 | 1.428 | 1.251 | 98.93 | 23.0 |
| 7.9 | 0.71 | -0.04 | 0.85 | 0.08 | 0.01 | -0.04 | 3.13 | 4.50 | 3.16 | -0.01 | 0.04 | -0.35 | 1.438 | 1.250 | 100.07 | 23.1 |
| 8.0 | 0.53 | -0.36 | 0.67 | -0.03 | 0.05 | 0.17 | 2.96 | 3.97 | 3.38 | 0.16 | -0.03 | -0.34 | 1.365 | 1.259 | 102.10 | 23.8 |
| 8.1 | 0.46 | -0.11 | 0.08 | -0.08 | -0.09 | 0.22 | 2.74 | 3.77 | 2.88 | 0.02 | 0.18 | -0.22 | 1.278 | 1.222 | 100.36 | 23.3 |
| 8.2 | 0.58 | 0.03 | 0.58 | -0.01 | -0.15 | 0.19 | 2.67 | 3.58 | 2.55 | 0.11 | 0.00 | -0.08 | 1.295 | 1.132 | 94.05 | 20.7 |
| 8.3 | 0.52 | 0.40 | 0.38 | -0.06 | -0.18 | 0.15 | 2.81 | 3.52 | 2.63 | 0.05 | -0.06 | -0.13 | 1.313 | 1.137 | 95.64 | 20.9 |
| 8.4 | 0.50 | 0.45 | 0.70 | -0.17 | 0.04 | 0.18 | 2.62 | 3.61 | 2.42 | 0.05 | -0.11 | -0.08 | 1.321 | 1.092 | 93.00 | 19.5 |
| 8.5 | 0.35 | 0.48 | 0.75 | -0.07 | -0.09 | 0.20 | 2.42 | 3.66 | 2.40 | -0.13 | -0.10 | -0.05 | 1.304 | 1.084 | 93.41 | 19.4 |
| 8.6 | 0.43 | 0.24 | 0.59 | -0.13 | 0.13 | 0.12 | 2.53 | 3.77 | 2.62 | -0.20 | -0.06 | 0.04 | 1.308 | 1.136 | 98.98 | 20.7 |
| 8.7 | 0.56 | 0.44 | 0.42 | -0.04 | -0.02 | 0.06 | 2.22 | 3.58 | 2.18 | -0.11 | -0.03 | 0.05 | 1.260 | 1.055 | 93.06 | 18.8 |
| 8.8 | 0.35 | 0.01 | 0.61 | 0.01 | 0.00 | 0.06 | 2.28 | 3.92 | 2.05 | -0.19 | -0.08 | 0.00 | 1.243 | 1.105 | 98.57 | 19.9 |
| 8.9 | 0.33 | -0.39 | 0.64 | 0.09 | 0.11 | -0.04 | 2.19 | 3.64 | 2.23 | -0.21 | -0.08 | -0.03 | 1.202 | 1.118 | 100.84 | 20.6 |
| 9.0 | 0.49 | -0.17 | 0.79 | 0.14 | 0.13 | 0.12 | 2.08 | 3.17 | 2.10 | -0.07 | 0.00 | -0.16 | 1.194 | 1.026 | 93.62 | 18.4 |
| 9.1 | 0.51 | -0.16 | 0.78 | 0.17 | 0.08 | 0.10 | 1.93 | 3.13 | 1.99 | 0.00 | 0.03 | -0.02 | 1.173 | 1.001 | 92.31 | 17.8 |
| 9.2 | 0.69 | -0.20 | 0.68 | -0.03 | 0.11 | 0.08 | 1.87 | 3.05 | 1.97 | -0.05 | -0.03 | -0.05 | 1.166 | 0.985 | 91.89 | 17.4 |
| 9.3 | 0.69 | -0.11 | 0.81 | 0.07 | 0.11 | 0.10 | 2.03 | 2.92 | 1.83 | -0.01 | 0.12 | -0.12 | 1.177 | 0.960 | 90.53 | 16.7 |
| 9.4 | 0.72 | -0.11 | 1.00 | -0.02 | 0.01 | 0.15 | 1.86 | 2.93 | 1.84 | -0.09 | 0.05 | -0.04 | 1.186 | 0.933 | 88.88 | 16.0 |
| 9.5 | 0.92 | 0.14 | 1.11 | 0.07 | 0.06 | 0.20 | 1.95 | 2.97 | 1.97 | -0.12 | 0.07 | -0.02 | 1.251 | 0.918 | 88.39 | 15.4 |
| 9.6 | 0.79 | -0.31 | 0.90 | 0.13 | -0.03 | 0.17 | 2.04 | 2.84 | 1.95 | -0.10 | 0.08 | 0.06 | 1.180 | 0.965 | 93.91 | 17.2 |
| 9.7 | 0.78 | -0.22 | 1.15 | 0.08 | -0.01 | 0.09 | 2.01 | 2.91 | 1.89 | -0.02 | 0.06 | 0.00 | 1.206 | 0.940 | 92.43 | 16.4 |
| 9.8 | 0.70 | -0.28 | 1.28 | 0.06 | 0.01 | 0.13 | 1.90 | 2.59 | 1.90 | -0.05 | 0.08 | 0.07 | 1.176 | 0.905 | 89.89 | 16.1 |
| 9.9 | 0.89 | -0.22 | 1.22 | 0.05 | 0.01 | 0.18 | 1.86 | 2.42 | 2.18 | -0.05 | 0.10 | 0.00 | 1.198 | 0.899 | 90.16 | 16.0 |
| 10.0 | 0.86 | -0.12 | 1.09 | 0.08 | -0.10 | 0.15 | 2.01 | 2.27 | 2.16 | -0.01 | 0.11 | 0.17 | 1.192 | 0.900 | 91.25 | 16.0 |
| 10.1 | 0.84 | -0.07 | 1.00 | 0.16 | -0.10 | 0.08 | 1.95 | 2.28 | 2.21 | -0.12 | 0.04 | 0.09 | 1.186 | 0.904 | 92.54 | 15.9 |
| 10.2 | 0.71 | -0.16 | 0.86 | 0.19 | -0.12 | -0.03 | 2.12 | 2.39 | 2.13 | -0.04 | 0.09 | 0.11 | 1.169 | 0.947 | 97.85 | 17.1 |
| 10.3 | 0.81 | -0.03 | 1.03 | 0.15 | -0.10 | 0.06 | 1.94 | 2.23 | 2.09 | -0.02 | -0.04 | 0.02 | 1.178 | 0.885 | 92.42 | 15.5 |
| 10.4 | 0.75 | -0.10 | 0.88 | 0.21 | -0.11 | 0.00 | 2.07 | 2.22 | 2.20 | 0.02 | 0.02 | 0.10 | 1.169 | 0.925 | 97.46 | 16.6 |
| 10.5 | 0.70 | -0.02 | 0.97 | 0.17 | -0.09 | 0.04 | 1.84 | 2.04 | 1.96 | -0.02 | -0.15 | 0.05 | 1.134 | 0.858 | 91.35 | 15.0 |
| 10.6 | 0.72 | -0.05 | 1.10 | 0.21 | 0.00 | 0.00 | 1.97 | 1.96 | 2.04 | 0.04 | -0.06 | 0.05 | 1.155 | 0.862 | 92.59 | 15.3 |
| 10.7 | 0.67 | 0.14 | 0.94 | 0.19 | -0.02 | 0.08 | 1.77 | 1.94 | 2.16 | 0.08 | -0.07 | 0.05 | 1.145 | 0.854 | 92.62 | 14.7 |
| 10.8 | 0.81 | 0.17 | 0.88 | 0.26 | 0.08 | 0.01 | 1.85 | 2.00 | 2.18 | 0.13 | -0.10 | 0.11 | 1.167 | 0.862 | 94.31 | 14.7 |
| 10.9 | 0.82 | 0.34 | 0.96 | 0.21 | 0.02 | -0.08 | 1.90 | 1.98 | 2.08 | 0.13 | 0.08 | -0.04 | 1.187 | 0.837 | 92.43 | 13.8 |
| 11.0 | 0.89 | 0.53 | 0.93 | 0.23 | -0.05 | 0.03 | 1.98 | 2.25 | 2.39 | 0.36 | -0.05 | 0.01 | 1.250 | 0.883 | 98.41 | 14.5 |
| 11.1 | 0.73 | 0.14 | 0.63 | 0.03 | 0.04 | 0.04 | 1.84 | 2.21 | 2.07 | 0.30 | -0.04 | -0.01 | 1.141 | 0.895 | 100.66 | 15.2 |
| 11.2 | 0.65 | 0.03 | 0.67 | -0.09 | 0.02 | 0.09 | 1.95 | 2.26 | 2.03 | 0.35 | -0.06 | 0.04 | 1.136 | 0.916 | 104.02 | 15.9 |
| 11.3 | 0.62 | -0.19 | 0.78 | -0.25 | 0.02 | 0.06 | 1.89 | 2.03 | 2.01 | 0.16 | 0.04 | 0.09 | 1.100 | 0.899 | 102.95 | 16.4 |
| 11.4 | 0.58 | -0.06 | 0.69 | -0.13 | -0.03 | 0.02 | 1.79 | 1.93 | 2.05 | 0.02 | -0.07 | 0.15 | 1.089 | 0.884 | 102.13 | 15.8 |
| 11.5 | 0.58 | -0.05 | 0.61 | 0.00 | 0.09 | -0.04 | 1.87 | 2.03 | 1.91 | -0.07 | -0.04 | 0.10 | 1.084 | 0.893 | 104.03 | 15.9 |
| 11.6 | 0.49 | -0.13 | 0.67 | 0.06 | 0.08 | -0.05 | 1.84 | 1.79 | 1.89 | 0.08 | -0.01 | 0.09 | 1.053 | 0.874 | 102.75 | 16.0 |
| 11.7 | 0.53 | -0.10 | 0.84 | -0.03 | 0.08 | -0.06 | 1.71 | 1.73 | 1.94 | 0.05 | 0.01 | 0.05 | 1.064 | 0.841 | 99.75 | 15.1 |
| 11.8 | 0.58 | -0.02 | 0.86 | 0.03 | 0.07 | -0.05 | 1.68 | 1.73 | 2.04 | 0.08 | 0.07 | 0.09 | 1.084 | 0.838 | 100.17 | 14.8 |
| 11.9 | 0.59 | -0.05 | 0.65 | 0.01 | 0.00 | -0.11 | 1.68 | 1.68 | 2.11 | 0.11 | 0.07 | 0.08 | 1.063 | 0.857 | 103.34 | 15.3 |
| 12.0 | 0.45 | -0.03 | 0.39 | -0.10 | -0.04 | -0.15 | 1.67 | 1.49 | 2.01 | 0.12 | 0.07 | 0.02 | 1.003 | 0.860 | 104.57 | 15.9 |
| 12.1 | 0.53 | 0.00 | 0.43 | -0.02 | -0.02 | -0.14 | 1.59 | 1.57 | 1.79 | 0.04 | 0.01 | -0.05 | 1.000 | 0.826 | 101.25 | 15.0 |
| 12.2 | 0.47 | 0.08 | 0.49 | -0.02 | -0.01 | -0.05 | 1.54 | 1.47 | 1.77 | 0.09 | -0.02 | -0.09 | 0.994 | 0.802 | 99.17 | 14.2 |
| 12.3 | 0.52 | 0.15 | 0.53 | -0.08 | -0.01 | -0.01 | 1.44 | 1.46 | 1.63 | 0.08 | 0.07 | -0.03 | 0.991 | 0.763 | 95.13 | 13.0 |
| 12.4 | 0.54 | 0.03 | 0.41 | -0.06 | -0.09 | -0.04 | 1.48 | 1.48 | 1.77 | 0.08 | 0.00 | -0.02 | 0.985 | 0.800 | 100.51 | 14.3 |
| 12.5 | 0.58 | 0.14 | 0.45 | -0.11 | -0.06 | -0.08 | 1.54 | 1.42 | 1.71 | 0.04 | -0.09 | -0.04 | 0.999 | 0.779 | 98.73 | 13.6 |
| 12.6 | 0.56 | 0.13 | 0.40 | -0.08 | 0.06 | -0.01 | 1.49 | 1.39 | 1.61 | -0.01 | -0.07 | -0.02 | 0.975 | 0.767 | 98.01 | 13.5 |
| 12.7 | 0.47 | 0.19 | 0.42 | -0.02 | -0.01 | -0.02 | 1.42 | 1.29 | 1.50 | -0.03 | 0.00 | -0.01 | 0.950 | 0.739 | 95.08 | 12.8 |
| 12.8 | 0.47 | 0.23 | 0.51 | -0.06 | 0.01 | -0.01 | 1.32 | 1.40 | 1.37 | 0.06 | -0.03 | -0.02 | 0.957 | 0.714 | 92.57 | 11.9 |
| 12.9 | 0.57 | 0.24 | 0.61 | -0.03 | 0.06 | -0.08 | 1.28 | 1.39 | 1.43 | -0.01 | -0.04 | 0.00 | 0.980 | 0.697 | 91.19 | 11.3 |
| 13.0 | 0.60 | 0.18 | 0.63 | -0.03 | 0.03 | -0.08 | 1.19 | 1.31 | 1.35 | 0.00 | 0.02 | -0.08 | 0.958 | 0.670 | 88.28 | 10.9 |
| 13.5 | 0.71 | 0.37 | 0.65 | -0.01 | 0.03 | -0.02 | 1.31 | 1.32 | 1.51 | -0.04 | -0.01 | -0.10 | 1.018 | 0.679 | 92.95 | 10.3 |
| 14.0 | 0.78 | 0.28 | 0.77 | 0.02 | 0.01 | 0.06 | 1.28 | 1.20 | 1.29 | -0.04 | 0.02 | -0.06 | 1.002 | 0.627 | 88.95 | 9.4 |
| 14.5 | 0.88 | 0.35 | 0.72 | 0.07 | 0.01 | 0.01 | 1.29 | 1.05 | 1.41 | -0.04 | -0.01 | -0.03 | 1.014 | 0.615 | 90.33 | 9.0 |
| 15.0 | 0.78 | 0.39 | 0.81 | 0.07 | 0.00 | 0.06 | 1.28 | 1.04 | 1.36 | 0.01 | 0.07 | -0.02 | 1.014 | 0.606 | 92.10 | 8.7 |
| 15.5 | 0.71 | 0.39 | 0.58 | 0.04 | -0.02 | 0.00 | 1.37 | 0.89 | 1.40 | 0.04 | 0.06 | 0.00 | 0.976 | 0.625 | 98.23 | 9.4 |
| 16.0 | 0.76 | 0.60 | 0.61 | 0.01 | 0.10 | 0.03 | 1.27 | 0.89 | 1.31 | 0.06 | 0.08 | -0.04 | 0.997 | 0.580 | 94.12 | 7.9 |
| 16.5 | 0.68 | 0.64 | 0.52 | 0.02 | 0.01 | 0.05 | 1.25 | 0.78 | 1.23 | 0.06 | 0.03 | 0.00 | 0.965 | 0.562 | 94.00 | 7.6 |
| 17.0 | 0.58 | 0.67 | 0.54 | -0.04 | -0.05 | 0.00 | 1.24 | 0.87 | 1.17 | 0.05 | 0.07 | 0.02 | 0.960 | 0.570 | 98.18 | 7.8 |
| 17.5 | 0.53 | 0.66 | 0.49 | 0.00 | 0.00 | -0.01 | 1.08 | 0.86 | 1.13 | 0.03 | 0.00 | 0.01 | 0.929 | 0.552 | 97.84 | 7.7 |
| 18.0 | 0.58 | 0.76 | 0.60 | -0.05 | -0.02 | 0.00 | 1.05 | 0.79 | 0.94 | 0.05 | 0.03 | 0.01 | 0.942 | 0.491 | 89.54 | 6.2 |
| 18.5 | 0.59 | 0.84 | 0.74 | -0.02 | -0.01 | 0.00 | 0.92 | 0.81 | 0.95 | 0.01 | 0.06 | 0.01 | 0.968 | 0.463 | 86.72 | 5.3 |
| 19.0 | 0.72 | 0.93 | 0.75 | -0.05 | -0.05 | 0.01 | 1.05 | 0.98 | 1.06 | 0.06 | 0.01 | -0.02 | 1.026 | 0.502 | 96.64 | 5.9 |
| 19.5 | 0.78 | 0.93 | 0.70 | -0.06 | -0.03 | 0.02 | 0.89 | 0.87 | 0.94 | 0.01 | 0.00 | -0.01 | 1.003 | 0.448 | 88.57 | 4.9 |
| 20.0 | 0.71 | 0.89 | 0.69 | -0.05 | 0.01 | 0.02 | 1.12 | 1.12 | 1.17 | -0.04 | 0.04 | -0.04 | 1.033 | 0.550 | 111.49 | 6.9 |
| 20.5 | 0.67 | 0.74 | 0.63 | -0.02 | -0.03 | -0.02 | 0.95 | 0.99 | 1.03 | -0.04 | 0.03 | 0.03 | 0.970 | 0.509 | 105.81 | 6.3 |
| 21.0 | 0.83 | 0.81 | 0.69 | 0.03 | -0.02 | 0.04 | 0.91 | 0.89 | 0.94 | 0.02 | 0.04 | -0.03 | 0.994 | 0.461 | 98.04 | 5.1 |
| 21.5 | 0.87 | 0.84 | 0.79 | 0.08 | -0.04 | 0.03 | 1.17 | 1.05 | 0.98 | 0.03 | 0.02 | 0.03 | 1.045 | 0.509 | 110.97 | 5.9 |
| 22.0 | 0.95 | 0.80 | 0.91 | -0.08 | -0.04 | -0.04 | 1.43 | 1.28 | 1.36 | -0.02 | 0.05 | 0.10 | 1.120 | 0.607 | 135.40 | 7.9 |
| 22.5 | 0.47 | 0.62 | 0.70 | 0.06 | -0.13 | -0.05 | 1.63 | 1.56 | 1.44 | 0.02 | 0.00 | 0.13 | 1.062 | 0.728 | 166.09 | 11.2 |
| 23.0 | 0.30 | 0.47 | 0.70 | 0.02 | -0.02 | -0.09 | 1.43 | 1.57 | 1.49 | 0.02 | -0.03 | -0.16 | 1.016 | 0.736 | 171.59 | 12.0 |
| 23.5 | -0.08 | 0.15 | -0.14 | -0.09 | -0.05 | 0.00 | 1.17 | 1.38 | 1.66 | 0.09 | -0.11 | -0.14 | 0.832 | 0.844 | 201.02 | 18.3 |
| 24.0 | 0.09 | -0.04 | -0.05 | -0.06 | 0.01 | 0.06 | 0.86 | 1.15 | 1.01 | -0.03 | -0.06 | -0.04 | 0.709 | 0.710 | 172.65 | 17.1 |
| 24.5 | 0.16 | 0.01 | -0.05 | -0.02 | 0.06 | 0.03 | 0.79 | 0.82 | 0.77 | -0.03 | 0.00 | -0.01 | 0.647 | 0.616 | 152.89 | 16.5 |
| 25.0 | 0.02 | -0.05 | -0.03 | 0.01 | 0.00 | 0.01 | 0.86 | 0.79 | 0.71 | -0.03 | 0.05 | 0.01 | 0.619 | 0.636 | 161.14 | 18.3 |

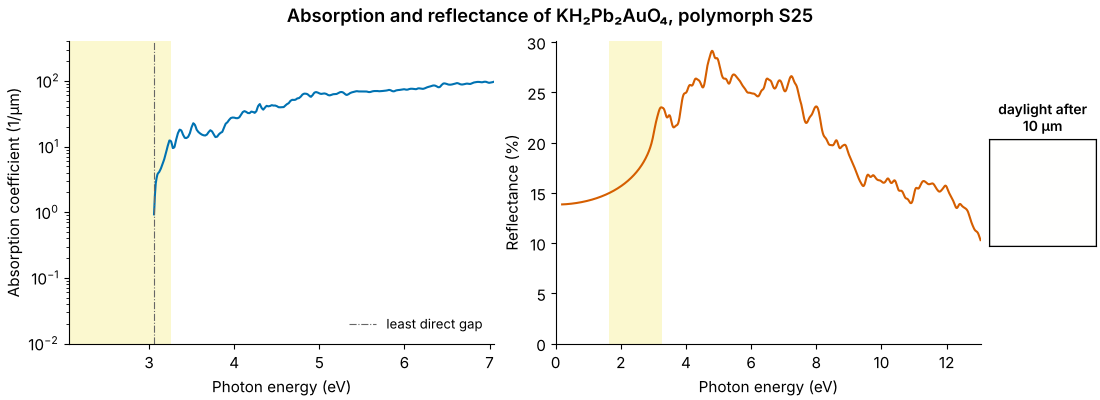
The absorption coefficient of the mean permittivity (left), and the reflectance face on as a mean over polarisations, smoothed by 0.05 eV (middle), moved up by 0.47 eV to HSE06's gap. Yellow marks the visible range. The square is the colour of daylight after 10 µm of the crystal, with no loss to reflection.

Daylight that has passed 10 µm of the crystal has the CIELAB coordinates L* 100, a* 0, b* 1, which is colourless. With no shift it has L* 99, a* -27, b* 90, which is yellow. Daylight and the eye are the CIE's standards, D65 and the observer of 1931. Excitons, which are left out, absorb below the gap, and so could colour it.

These are the most prominent peaks of the mean ε₂ between bands below 13 eV, after smoothing by 0.1 eV. The shares are those of the transitions within 0.25 eV of each, by the shells on which they start and end.

| Energy (eV) | ε₂ | Largest shares |
| --- | --- | --- |
| 4.86 | 6.16 | O p → Pb p 18% and O p → O p 14% |

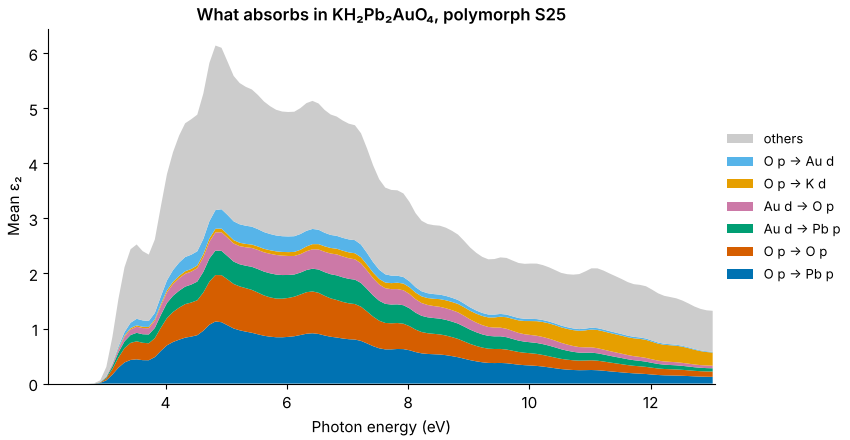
The mean ε₂, moved up by 0.47 eV to HSE06's gap, smoothed by 0.1 eV and split by the shells on which its transitions start and end. The shares are those at the coarser mesh's points, by the states' weights in the atoms' spheres.

#### Energy loss and films

A fast electron loses energy in proportion to −Im(1/ε), which peaks at a plasmon, where ε₁ passes through zero. A peak at which ε₁ stays far from zero comes from transitions between bands, and the main plasmon can lie above the range shown. Local fields, which are left out, move such peaks, and transitions above 30 eV count here only by their static part. The curve is highest near the end of its range, and isn't reliable there, since local fields can damp such a rise strongly and the calculated bands are running out.

A free-standing film of thickness d passes the share |(1 − r²) e^(iδ) / (1 − r² e^(2iδ))|² of the light, with r = (√ε − 1)/(√ε + 1) and δ = 2π √ε d/λ. The table gives it in %, for the mean permittivity.

| Wavelength (nm) | 50 nm | 200 nm | 1000 nm |
| --- | --- | --- | --- |
| 193 | 1.3 | 0.0 | 0.0 |
| 248 | 2.8 | 0.0 | 0.0 |
| 355 | 26.2 | 1.5 | 0.0 |
| 405 | 47.7 | 47.5 | 19.5 |
| 486 | 49.5 | 100.0 | 100.0 |
| 589 | 55.3 | 54.2 | 92.8 |
| 656 | 59.3 | 56.2 | 100.0 |
| 1064 | 77.4 | 83.9 | 82.1 |
| 1550 | 87.5 | 57.8 | 85.1 |
| 2500 | 94.7 | 62.6 | 73.0 |

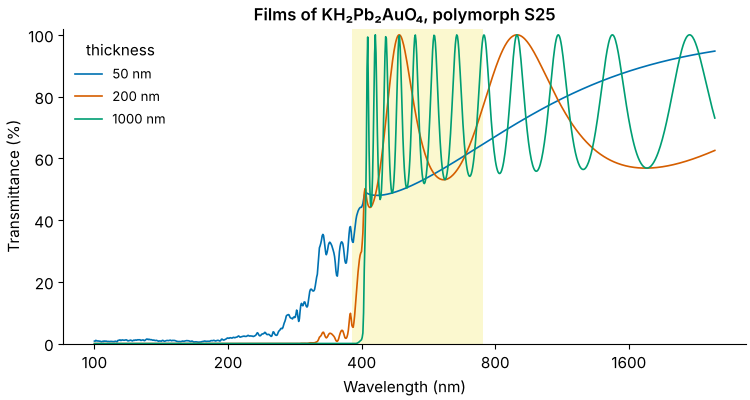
The transmittance of free-standing films of fine grains, with their interference fringes, moved up by 0.47 eV to HSE06's gap. Yellow marks the visible range.

#### Refractive index

Under the gap the principal indices are the roots of the tensor's eigenvalues, and the birefringence is the greatest less the least. The lattice's part, which lowers the index in the infrared, is left out.

| Wavelength (nm) | Least | Middle | Greatest | Mean | Birefringence |
| --- | --- | --- | --- | --- | --- |
| 486 | 2.275 | 2.467 | 2.542 | 2.428 | 0.267 |
| 589 | 2.212 | 2.355 | 2.413 | 2.327 | 0.202 |
| 656 | 2.189 | 2.318 | 2.372 | 2.293 | 0.183 |
| 1064 | 2.139 | 2.240 | 2.285 | 2.221 | 0.146 |
| 1550 | 2.124 | 2.218 | 2.261 | 2.201 | 0.137 |
| 2500 | 2.117 | 2.207 | 2.249 | 2.191 | 0.132 |
| 5000 | 2.113 | 2.201 | 2.243 | 2.186 | 0.130 |

The Abbe number is (n₅₈₉ − 1)/(n₄₈₆ − n₆₅₆) = 1.3266/0.13495 = 10. Infrared phonons and excitons, which are missing, would both lower it.

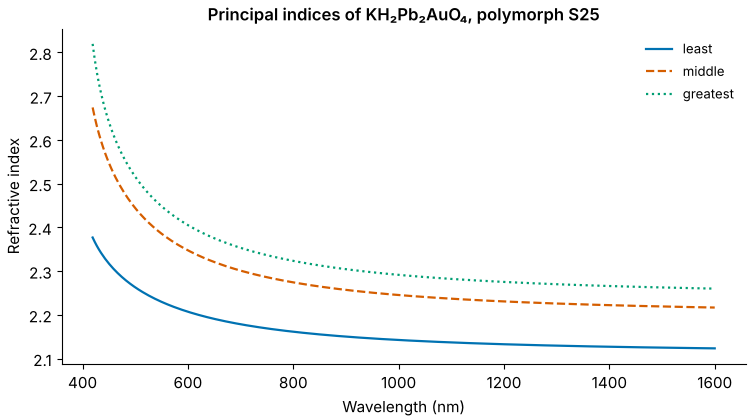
The three principal refractive indices where the crystal doesn't absorb by direct transitions, moved up by 0.47 eV to HSE06's gap. The lattice's part is left out.

Up to 2.29 eV the mean permittivity fits Sellmeier's form n² = 2.7266 + 2.0482 λ²/(λ² − 0.08320), with λ in µm, and misses by 5.8e-04 as a root mean square. From it come the group index, n − λ dn/dλ, and the dispersion of the group velocity, λ³/(2πc²) d²n/dλ². The lattice's part, which turns the dispersion negative in the infrared, is left out.

| Wavelength (nm) | Index | Group index | Dispersion (fs²/mm) |
| --- | --- | --- | --- |
| 589 | 2.328 | 2.693 | 1563 |
| 656 | 2.295 | 2.560 | 1184 |
| 1064 | 2.222 | 2.301 | 488 |
| 1550 | 2.202 | 2.236 | 297 |
| 2500 | 2.191 | 2.204 | 172 |

#### Excitons

The gap is indirect, so this is the exciton between the two band edges, and not the one that light makes directly. The band structure's run gave the edges' curvatures along x, y and z, as inverse masses in units of the free electron's: 1.055, 0.714, 0.462 for holes and 1.785, 0.000, -1.160 for electrons. Their means are 0.744 and 0.208, so the reduced mass is μ = 1/(0.744 + 0.208) = 1.050. With the electronic permittivity ε = 4.77, the hydrogen model binds an exciton by 13.606 eV × μ/ε² = 627 meV, at a radius of 0.529 Å × ε/μ = 2.4 Å. That radius is under 8 Å, the least at which the model is trusted here, so the number only says that the exciton is tightly bound.

#### As a solar absorber

A film of thickness d with a mirror behind it absorbs the share 1 − exp(−2αd) of each energy in the standard spectrum AM1.5G (ASTM G173, 1000 W/m²), which gives its short-circuit current J. Its dark current is taken as the emission of a perfect absorber with its gap of 2.8076 eV, without spin–orbit coupling, at 300 K: J₀ = 2πq (kT)³ (x² + 2x + 2) exp(−x)/(h³c²) = 2.24e-41 mA/cm², with q the electron's charge and x the gap over kT. So a weak edge lowers the current, and isn't allowed to raise the open-circuit voltage, V = kT ln(J/J₀ + 1)/q. The efficiency is the greatest power on the diode's curve, J × V × the fill factor, over the sunlight's. All the sunlight above the gap would give 3.0 mA/cm² and 7.0%, which is Shockley and Queisser's limit. Defects, reflection and transport are left out.

| Thickness (nm) | J (mA/cm²) | Share of the light above the gap (%) | V (V) | Fill factor | Efficiency (%) |
| --- | --- | --- | --- | --- | --- |
| 50 | 0.98 | 32 | 2.419 | 0.941 | 2.2 |
| 100 | 1.26 | 42 | 2.426 | 0.941 | 2.9 |
| 200 | 1.44 | 47 | 2.429 | 0.942 | 3.3 |
| 500 | 1.53 | 50 | 2.431 | 0.942 | 3.5 |
| 1000 | 1.55 | 51 | 2.431 | 0.942 | 3.6 |
| 2000 | 1.56 | 51 | 2.431 | 0.942 | 3.6 |
| 5000 | 1.56 | 51 | 2.431 | 0.942 | 3.6 |

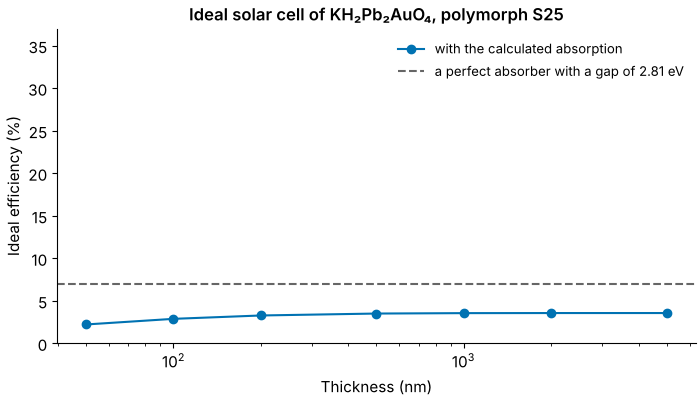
An ideal solar cell's efficiency against the film's thickness, with two passes of the light and a perfect absorber's dark current.

#### Error bars

Each value was found again from the coarser mesh's spectrum, and with the gap raised by its own error bar. Its error bar is the root of the sum of the two changes' squares. That covers the sampling of the Brillouin zone alone. The last column has each value with r²SCAN+rVV10's own gap, and so shows how much it hangs on the functional. Neither covers excitons, local fields or the lattice's motion.

|  | Finer mesh | Coarser mesh | Gap raised by its error bar | ± | With no shift |
| --- | --- | --- | --- | --- | --- |
| Mean electronic permittivity after the shift | 4.774 | 4.806 | 4.721 | 0.062 | 5.084 |
| Least principal permittivity | 4.460 | 4.467 | 4.416 | 0.044 | 4.710 |
| Greatest principal permittivity | 5.024 | 5.119 | 4.963 | 0.113 | 5.378 |
| Mean index at 589 nm | 2.3266 | 2.3365 | 2.3053 | 0.0235 | 2.4668 |
| Birefringence at 589 nm without local fields | 0.2019 | 0.2306 | 0.1923 | 0.0302 | 0.2766 |
| Abbe number | 9.8 | 9.6 | 10.7 | 0.9 | – |
| Energy at which absorption first reaches 1 per µm (eV) | 3.059 | 3.058 | 3.150 | 0.090 | 2.590 |
| Absorption 0.5 eV above the least direct gap (1/µm) | 18.24 | 17.13 | 18.89 | 1.28 | 15.52 |
| Absorption 1 eV above the least direct gap (1/µm) | 27.75 | 25.64 | 28.48 | 2.23 | 24.27 |
| Ideal solar efficiency of a 500 nm film (%) | 3.51 | 3.54 | 2.81 | 0.70 | 9.54 |
| Ideal solar efficiency of a 2 µm film (%) | 3.57 | 3.57 | 2.83 | 0.73 | 9.71 |
| Solar limit of a perfect absorber with the same gap (%) | 7.01 | 7.01 | 5.86 | 1.15 | 15.78 |
| Reflectance at 589 nm (%) | 15.90 | 16.04 | 15.59 | 0.34 | 17.88 |

The error bar of HSE06's gaps is the 0.0914 eV between its two meshes, and covers the mesh alone.

#### Limits

The least gap is 0.25 eV under the least direct one, and absorption between the two, which needs a phonon, is left out.

The shift rests on HSE06. Another hybrid can give another gap, which the error bars don't cover.

The exciton's radius is too small for the hydrogen model, so its binding is only a rough size.

Local fields differ between the axes, so they can change the birefringence by far more than its error bar here. A self-consistent response to a field includes them, and this spectrum doesn't.

The search for the band edges of S25 (P1) left out the spectrum's 2×2×2 mesh, which has a higher valence top and a lower conduction bottom. These are VASP's levels there in r²SCAN+rVV10.

```
 k-point     4 :       0.5000    0.5000    0.0000
  band No.  band energies     occupation
    171       1.9251      2.00000
    172       2.4039      2.00000
    173       4.9929      0.00000
    174       5.0136      0.00000
 k-point     3 :       0.0000    0.5000    0.0000
  band No.  band energies     occupation
    171       2.0138      2.00000
    172       2.0828      2.00000
    173       4.6658      0.00000
    174       4.8034      0.00000
```

With them the gap is 4.6658 − 2.4039 = 2.262 eV and not 2.335, so HSE06's gap or the shift may be off by about as much.

```

mean index at 589 nm: 2.364, not 2.327 (2% more)
local fields are still left out, and the other values, tables and pictures keep the first bands
wall time: 1340 s on 16 CPU cores (AMD EPYC)
```

Further known sources of error: the limited number of empty bands.

## Carrier masses of KH2Pb2AuO4 (S25)

The bands are VASP's, in r²SCAN, with a Hubbard U where the polymorph has one.

The values are those of state S25, which stands for the polymorph.

### The bands

The cell, in Å, is the one relaxed in r²SCAN+rVV10, with 40 atoms. Tensors below are in its Cartesian frame, directions in square brackets are the nearest short multiples of its vectors, within 8°, and k-points are fractions of its reciprocal vectors.

```
    8.6159     0.0323    -0.0500
    4.2614     7.7450    -0.0221
   -0.0288     0.4593     9.5623
```

The density was found in r²SCAN without spin–orbit coupling, in VASP, with plane waves to 500 eV on a 4×4×3 mesh. rVV10, which serves the forces, is left out.

VASP printed these iterations, with the energy, its change and the residuals:

```
       N       E                     dE             d eps       ncg     rms          rms(c)
DAV:   1    -0.849703705821E+03   -0.84970E+03   -0.84938E+00 17024   0.187E+01    0.391E+00
DAV:   2    -0.849395177783E+03    0.30853E+00   -0.11687E+00 18456   0.105E+01    0.480E+00
DAV:   3    -0.849400718410E+03   -0.55406E-02   -0.29154E-01 19160   0.255E+00    0.423E+00
DAV:   4    -0.849441019420E+03   -0.40301E-01   -0.13327E-01 19288   0.395E+00    0.122E+00
DAV:   5    -0.849397175079E+03    0.43844E-01   -0.72104E-02 19328   0.309E+00    0.477E-01
DAV:   6    -0.849398052361E+03   -0.87728E-03   -0.32954E-02 18512   0.662E-01    0.311E-01
DAV:   7    -0.849398358136E+03   -0.30578E-03   -0.21132E-03 14984   0.277E-01    0.218E-01
DAV:   8    -0.849397841431E+03    0.51670E-03   -0.76886E-04 14112   0.307E-01    0.138E-01
DAV:   9    -0.849397680388E+03    0.16104E-03   -0.89713E-04 14272   0.221E-01    0.462E-02
DAV:  10    -0.849397712257E+03   -0.31869E-04   -0.14377E-04  9136   0.895E-02    0.346E-02
DAV:  11    -0.849397701677E+03    0.10581E-04   -0.35161E-05  7280   0.707E-02    0.279E-02
DAV:  12    -0.849397693319E+03    0.83573E-05   -0.37037E-05  7120   0.443E-02    0.286E-02
DAV:  13    -0.849397694531E+03   -0.12116E-05   -0.31847E-05  6824   0.493E-02
   1 F= -.84939769E+03 E0= -.84939769E+03  d E =-.455929E-21
```

Transport needs the bands' slopes within a few kT of each edge, which a uniform mesh smooths over where a valley is narrow. So the levels were found on a 6×6×4 mesh, and its spacing was then halved, up to three times, wherever a band bends sharply near an edge. That gave 414 distinct k-points, 76 of them on the uniform mesh. 12 valence and 6 conduction bands come within 1.2 eV of the edges, and BoltzTraP2 fitted each by a Fourier series that reaches 171 Å in real space. The density, the levels and the fit took 11742 s on 16 CPUs (AMD EPYC).

These are the levels in eV that VASP returned at the 160 k-points that come nearest to either edge, with the nearest first. V1 is the highest valence level and C1 the lowest conduction level.

| k | V3 | V2 | V1 | C1 | C2 | C3 |
| --- | --- | --- | --- | --- | --- | --- |
| (0.5, 0.5, 0) | 1.8997 | 1.9542 | 2.4251 | 5.0640 | 5.0848 | 5.7188 |
| (0.083, −0.333, −0.125) | 1.9643 | 2.0358 | 2.0858 | 4.7123 | 5.0053 | 5.4224 |
| (0.083, −0.25, −0.125) | 1.9697 | 2.0436 | 2.0828 | 4.7133 | 4.9846 | 5.4483 |
| (0.083, −0.417, −0.125) | 1.9731 | 2.0291 | 2.0933 | 4.7153 | 5.0239 | 5.4258 |
| (0.083, −0.167, −0.125) | 1.9860 | 2.0534 | 2.0833 | 4.7164 | 4.9659 | 5.5068 |
| (0.042, −0.25, −0.062) | 1.9804 | 2.0603 | 2.0994 | 4.7177 | 4.8828 | 5.4759 |
| (0, 0.5, 0.125) | 1.9657 | 2.0428 | 2.1036 | 4.7183 | 4.9835 | 5.4255 |
| (0.042, −0.167, −0.062) | 1.9980 | 2.0719 | 2.1014 | 4.7189 | 4.8652 | 5.5384 |
| (0, 0.417, −0.125) | 1.9784 | 2.0375 | 2.1075 | 4.7198 | 4.9749 | 5.4305 |
| (0.083, −0.083, −0.125) | 2.0097 | 2.0633 | 2.0848 | 4.7200 | 4.9529 | 5.5919 |
| (0.042, −0.083, −0.062) | 2.0175 | 2.0818 | 2.1027 | 4.7200 | 4.8521 | 5.6226 |
| (0, 0.417, 0.125) | 1.9581 | 2.0536 | 2.0994 | 4.7203 | 4.9807 | 5.4224 |
| (0.042, −0.042, −0.062) | 2.0267 | 2.0834 | 2.1040 | 4.7206 | 4.8486 | 5.6676 |
| (0.042, 0, −0.062) | 2.0346 | 2.0820 | 2.1066 | 4.7216 | 4.8476 | 5.6997 |
| (0.083, 0.5, −0.125) | 1.9920 | 2.0260 | 2.1022 | 4.7217 | 5.0347 | 5.4427 |
| (0.5, 0.5, 0.125) | 1.8907 | 1.9595 | 2.4116 | 5.0279 | 5.1317 | 5.6821 |
| (0.042, 0.042, −0.062) | 2.0402 | 2.0785 | 2.1097 | 4.7229 | 4.8493 | 5.6797 |
| (0.083, 0, −0.125) | 2.0364 | 2.0626 | 2.0925 | 4.7235 | 4.9499 | 5.6703 |
| (0.5, 0.417, 0) | 1.9009 | 1.9557 | 2.4109 | 5.0392 | 5.0731 | 5.7116 |
| (0, 0.333, −0.125) | 1.9882 | 2.0410 | 2.1114 | 4.7239 | 4.9590 | 5.4487 |
| (0.083, −0.042, −0.062) | 2.0301 | 2.0688 | 2.0978 | 4.7245 | 4.8743 | 5.6527 |
| (0, 0.333, 0.125) | 1.9619 | 2.0657 | 2.0964 | 4.7246 | 4.9674 | 5.4346 |
| (0.042, 0.083, −0.062) | 2.0423 | 2.0746 | 2.1123 | 4.7247 | 4.8534 | 5.6472 |
| (0.083, 0, −0.062) | 2.0426 | 2.0713 | 2.0982 | 4.7265 | 4.8737 | 5.6871 |
| (0.417, 0.417, 0) | 1.9074 | 1.9623 | 2.4076 | 5.0566 | 5.0721 | 5.7082 |
| (0.083, 0.083, −0.125) | 2.0480 | 2.0621 | 2.1033 | 4.7278 | 4.9585 | 5.6463 |
| (0, 0.25, −0.125) | 1.9962 | 2.0494 | 2.1163 | 4.7284 | 4.9412 | 5.4924 |
| (0, 0.292, 0.062) | 1.9804 | 2.0673 | 2.1027 | 4.7284 | 4.8782 | 5.4676 |
| (0.042, 0.167, −0.062) | 2.0354 | 2.0682 | 2.1151 | 4.7287 | 4.8673 | 5.5788 |
| (0, 0, 0.062) | 2.0302 | 2.0809 | 2.1163 | 4.7288 | 4.8307 | 5.7025 |
| (0, 0.042, 0.062) | 2.0268 | 2.0853 | 2.1128 | 4.7290 | 4.8320 | 5.6693 |
| (0.083, 0.042, −0.062) | 2.0525 | 2.0715 | 2.1001 | 4.7290 | 4.8758 | 5.6762 |
| (0, 0.25, 0.125) | 1.9753 | 2.0763 | 2.0970 | 4.7291 | 4.9479 | 5.4728 |
| (0, 0.042, −0.062) | 2.0309 | 2.0759 | 2.1189 | 4.7291 | 4.8318 | 5.6825 |
| (0.083, 0.417, −0.125) | 2.0056 | 2.0361 | 2.1099 | 4.7293 | 5.0331 | 5.4597 |
| (0, 0.083, 0.062) | 2.0213 | 2.0880 | 2.1091 | 4.7294 | 4.8358 | 5.6298 |
| (0, 0.25, 0.062) | 1.9888 | 2.0734 | 2.1032 | 4.7294 | 4.8687 | 5.4901 |
| (0, 0.083, −0.062) | 2.0288 | 2.0713 | 2.1203 | 4.7297 | 4.8352 | 5.6432 |
| (0, 0.125, 0.062) | 2.0143 | 2.0879 | 2.1063 | 4.7299 | 4.8419 | 5.5901 |
| (0, 0.208, 0.062) | 1.9977 | 2.0794 | 2.1039 | 4.7300 | 4.8590 | 5.5187 |
| (0, 0.167, 0.062) | 2.0063 | 2.0846 | 2.1048 | 4.7301 | 4.8498 | 5.5524 |
| (0, 0.125, −0.062) | 2.0241 | 2.0670 | 2.1205 | 4.7305 | 4.8405 | 5.6031 |
| (0, 0.167, −0.125) | 2.0070 | 2.0562 | 2.1207 | 4.7308 | 4.9254 | 5.5591 |
| (0, 0.25, −0.062) | 2.0048 | 2.0525 | 2.1157 | 4.7308 | 4.8638 | 5.5004 |
| (0.042, 0.25, −0.062) | 2.0215 | 2.0591 | 2.1147 | 4.7309 | 4.8855 | 5.5181 |
| (0, 0, 0.125) | 2.0178 | 2.0712 | 2.1175 | 4.7310 | 4.9098 | 5.6811 |
| (0, 0.083, −0.125) | 2.0173 | 2.0619 | 2.1218 | 4.7311 | 4.9141 | 5.6373 |
| (0, 0.167, −0.062) | 2.0179 | 2.0626 | 2.1195 | 4.7311 | 4.8473 | 5.5649 |
| (0.417, 0.5, 0) | 1.9039 | 1.9584 | 2.4033 | 5.0480 | 5.0922 | 5.6959 |
| (0, 0.208, −0.062) | 2.0113 | 2.0578 | 2.1177 | 4.7312 | 4.8552 | 5.5302 |
| (0, 0.167, 0.125) | 1.9923 | 2.0828 | 2.1011 | 4.7316 | 4.9283 | 5.5356 |
| (0, 0.083, 0.125) | 2.0078 | 2.0808 | 2.1090 | 4.7317 | 4.9145 | 5.6128 |
| (0.083, 0.083, −0.062) | 2.0566 | 2.0713 | 2.1039 | 4.7322 | 4.8805 | 5.6505 |
| (0.083, 0.167, −0.125) | 2.0332 | 2.0739 | 2.1115 | 4.7327 | 4.9765 | 5.5894 |
| (0, 0.5, 0) | 1.9685 | 2.0401 | 2.1076 | 4.7339 | 4.8683 | 5.4430 |
| (0.083, 0.333, −0.125) | 2.0107 | 2.0569 | 2.1147 | 4.7347 | 5.0196 | 5.4870 |
| (0, 0.417, 0) | 1.9731 | 2.0428 | 2.1076 | 4.7349 | 4.8631 | 5.4445 |
| (0.083, 0.25, −0.125) | 2.0193 | 2.0718 | 2.1154 | 4.7357 | 4.9987 | 5.5322 |
| (0.5, 0.417, −0.125) | 1.8929 | 1.9563 | 2.3977 | 4.9907 | 5.1236 | 5.6911 |
| (0, 0.333, 0) | 1.9852 | 2.0507 | 2.1081 | 4.7371 | 4.8493 | 5.4598 |
| (0.417, 0.417, 0.125) | 1.8876 | 1.9741 | 2.3973 | 5.0326 | 5.1354 | 5.6539 |
| (0.5, 0.417, 0.125) | 1.8872 | 1.9635 | 2.3972 | 5.0285 | 5.1051 | 5.6663 |
| (0, 0.292, 0) | 1.9928 | 2.0562 | 2.1088 | 4.7384 | 4.8403 | 5.4764 |
| (0.042, −0.25, 0) | 1.9881 | 2.0506 | 2.1086 | 4.7386 | 4.8354 | 5.4832 |
| (0.042, −0.208, 0) | 1.9959 | 2.0564 | 2.1103 | 4.7394 | 4.8264 | 5.5113 |
| (0, 0.25, 0) | 2.0008 | 2.0623 | 2.1098 | 4.7395 | 4.8307 | 5.4994 |
| (0, 0.208, 0) | 2.0089 | 2.0687 | 2.1109 | 4.7403 | 4.8209 | 5.5283 |
| (0.042, −0.167, 0) | 2.0045 | 2.0622 | 2.1119 | 4.7403 | 4.8180 | 5.5460 |
| (0, 0.167, 0) | 2.0167 | 2.0747 | 2.1117 | 4.7408 | 4.8115 | 5.5622 |
| (0, 0, 0) | 2.0346 | 2.0882 | 2.1110 | 4.7410 | 4.7909 | 5.7112 |
| (0, 0.083, 0) | 2.0296 | 2.0843 | 2.1118 | 4.7410 | 4.7966 | 5.6399 |
| (0, 0.042, 0) | 2.0333 | 2.0871 | 2.1112 | 4.7410 | 4.7924 | 5.6799 |
| (0, 0.125, 0) | 2.0238 | 2.0800 | 2.1120 | 4.7410 | 4.8032 | 5.5999 |
| (0.042, −0.125, 0) | 2.0136 | 2.0678 | 2.1131 | 4.7413 | 4.8104 | 5.5863 |
| (0.417, 0.5, 0.125) | 1.8894 | 1.9659 | 2.3931 | 5.0201 | 5.1449 | 5.6569 |
| (0.125, 0, −0.062) | 2.0465 | 2.0534 | 2.0966 | 4.7415 | 4.9044 | 5.6705 |
| (0.042, −0.083, 0) | 2.0227 | 2.0730 | 2.1135 | 4.7423 | 4.8044 | 5.6306 |
| (0.417, 0.417, −0.125) | 1.9090 | 1.9632 | 2.3918 | 5.0144 | 5.1056 | 5.6959 |
| (0.042, −0.042, 0) | 2.0307 | 2.0775 | 2.1130 | 4.7435 | 4.8005 | 5.6764 |
| (0.042, 0, 0) | 2.0367 | 2.0816 | 2.1116 | 4.7449 | 4.7991 | 5.7029 |
| (0.042, −0.208, 0.062) | 1.9959 | 2.0468 | 2.1180 | 4.7458 | 4.8455 | 5.5111 |
| (0.167, −0.167, −0.125) | 1.9872 | 2.0057 | 2.0720 | 4.7464 | 5.0041 | 5.4667 |
| (0.042, 0.042, 0) | 2.0396 | 2.0849 | 2.1099 | 4.7464 | 4.8005 | 5.6759 |
| (0.042, −0.125, 0.062) | 2.0118 | 2.0561 | 2.1225 | 4.7470 | 4.8324 | 5.5870 |
| (0.417, 0.5, −0.125) | 1.9051 | 1.9627 | 2.3872 | 5.0443 | 5.0924 | 5.6703 |
| (0.042, −0.042, 0.062) | 2.0261 | 2.0660 | 2.1235 | 4.7476 | 4.8254 | 5.6767 |
| (0.042, 0.083, 0) | 2.0392 | 2.0863 | 2.1089 | 4.7481 | 4.8047 | 5.6424 |
| (0.167, −0.25, −0.125) | 1.9720 | 2.0005 | 2.0766 | 4.7482 | 5.0225 | 5.4310 |
| (0.042, 0, 0.062) | 2.0292 | 2.0727 | 2.1218 | 4.7483 | 4.8250 | 5.6918 |
| (0.083, −0.25, 0) | 1.9785 | 2.0345 | 2.1059 | 4.7489 | 4.8528 | 5.4671 |
| (0.167, −0.083, −0.125) | 2.0087 | 2.0211 | 2.0749 | 4.7494 | 4.9946 | 5.5379 |
| (0.042, 0.042, 0.062) | 2.0289 | 2.0800 | 2.1189 | 4.7495 | 4.8269 | 5.6639 |
| (0.083, −0.167, 0) | 1.9959 | 2.0445 | 2.1091 | 4.7496 | 4.8374 | 5.5245 |
| (0.042, 0.125, 0) | 2.0359 | 2.0848 | 2.1093 | 4.7498 | 4.8115 | 5.6079 |
| (0.417, 0.333, 0) | 1.9124 | 1.9684 | 2.3846 | 5.0159 | 5.0406 | 5.7102 |
| (0.125, 0.083, −0.062) | 2.0494 | 2.0690 | 2.1110 | 4.7501 | 4.9124 | 5.6574 |
| (0.083, −0.333, 0) | 1.9683 | 2.0282 | 2.1055 | 4.7508 | 4.8706 | 5.4421 |
| (0.042, 0.083, 0.062) | 2.0259 | 2.0867 | 2.1150 | 4.7511 | 4.8312 | 5.6305 |
| (0.042, 0.167, 0) | 2.0301 | 2.0808 | 2.1105 | 4.7512 | 4.8202 | 5.5741 |
| (0.042, 0.292, 0) | 2.0049 | 2.0619 | 2.1121 | 4.7516 | 4.8510 | 5.4920 |
| (0.083, −0.083, 0) | 2.0197 | 2.0550 | 2.1117 | 4.7521 | 4.8258 | 5.6101 |
| (0.042, 0.208, 0) | 2.0227 | 2.0751 | 2.1116 | 4.7521 | 4.8302 | 5.5428 |
| (0.042, 0.25, 0) | 2.0141 | 2.0687 | 2.1121 | 4.7522 | 4.8407 | 5.5151 |
| (0.042, 0.125, 0.062) | 2.0207 | 2.0912 | 2.1110 | 4.7529 | 4.8378 | 5.5959 |
| (0.083, −0.042, 0) | 2.0317 | 2.0605 | 2.1119 | 4.7541 | 4.8224 | 5.6590 |
| (0.042, 0.292, 0.062) | 1.9874 | 2.0744 | 2.1094 | 4.7544 | 4.8772 | 5.4811 |
| (0.042, 0.208, 0.062) | 2.0057 | 2.0874 | 2.1088 | 4.7552 | 4.8562 | 5.5310 |
| (0.167, 0, −0.125) | 2.0204 | 2.0460 | 2.0902 | 4.7557 | 4.9953 | 5.6296 |
| (0.083, −0.417, 0) | 1.9652 | 2.0278 | 2.1088 | 4.7558 | 4.8880 | 5.4450 |
| (0.167, −0.333, −0.125) | 1.9713 | 1.9993 | 2.0910 | 4.7563 | 5.0499 | 5.4293 |
| (0.083, 0, 0) | 2.0407 | 2.0673 | 2.1110 | 4.7566 | 4.8214 | 5.6905 |
| (0.083, 0.042, 0) | 2.0448 | 2.0758 | 2.1096 | 4.7597 | 4.8229 | 5.6724 |
| (0.417, 0.333, 0.125) | 1.8888 | 1.9802 | 2.3740 | 5.0121 | 5.0929 | 5.6528 |
| (0.417, −0.417, 0) | 1.9033 | 1.9573 | 2.3729 | 5.0078 | 5.0743 | 5.6684 |
| (0.5, 0.333, 0) | 1.9041 | 1.9585 | 2.3719 | 4.9864 | 5.0334 | 5.6793 |
| (0.5, 0.5, 0.25) | 1.8911 | 2.0014 | 2.3714 | 4.9809 | 5.2448 | 5.5514 |
| (0.083, 0.083, 0) | 2.0448 | 2.0829 | 2.1092 | 4.7633 | 4.8271 | 5.6447 |
| (0.083, 0.5, 0) | 1.9702 | 2.0328 | 2.1143 | 4.7634 | 4.8992 | 5.4583 |
| (0.167, 0.083, −0.125) | 2.0212 | 2.0600 | 2.1228 | 4.7653 | 5.0086 | 5.6586 |
| (0.083, 0.125, 0) | 2.0417 | 2.0848 | 2.1120 | 4.7672 | 4.8339 | 5.6152 |
| (0.083, −0.417, −0.25) | 1.9519 | 2.0061 | 2.0768 | 4.7681 | 5.2268 | 5.3726 |
| (0.083, −0.333, 0.125) | 1.9597 | 2.0265 | 2.1098 | 4.7695 | 4.9420 | 5.4248 |
| (0.167, −0.417, −0.125) | 1.9821 | 2.0015 | 2.1139 | 4.7701 | 5.0814 | 5.4531 |
| (0.083, 0.167, 0) | 2.0364 | 2.0817 | 2.1169 | 4.7709 | 4.8428 | 5.5857 |
| (0.083, −0.417, 0.125) | 1.9531 | 2.0331 | 2.1107 | 4.7712 | 4.9652 | 5.4273 |
| (0.083, 0.417, 0) | 1.9834 | 2.0424 | 2.1202 | 4.7713 | 4.8984 | 5.4700 |
| (0.083, 0.5, −0.25) | 1.9577 | 2.0211 | 2.0873 | 4.7713 | 5.2404 | 5.3965 |
| (0.083, −0.333, −0.25) | 1.9457 | 2.0010 | 2.0683 | 4.7719 | 5.2045 | 5.3664 |
| (0.083, −0.25, 0.125) | 1.9672 | 2.0278 | 2.1121 | 4.7724 | 4.9222 | 5.4519 |
| (0.417, 0.417, 0.25) | 1.8719 | 2.0167 | 2.3611 | 5.0043 | 5.2516 | 5.5202 |
| (0, 0.5, 0.25) | 1.9296 | 2.0350 | 2.0820 | 4.7736 | 5.1966 | 5.3769 |
| (0, 0.417, −0.25) | 1.9347 | 2.0382 | 2.0843 | 4.7749 | 5.1881 | 5.3820 |
| (0.125, 0, 0) | 2.0346 | 2.0583 | 2.1114 | 4.7753 | 4.8525 | 5.6750 |
| (0.5, 0.333, −0.125) | 1.8920 | 1.9557 | 2.3591 | 4.9335 | 5.0840 | 5.6745 |
| (0.083, 0.25, 0) | 2.0207 | 2.0694 | 2.1240 | 4.7761 | 4.8644 | 5.5321 |
| (0.083, 0.333, 0) | 2.0016 | 2.0552 | 2.1244 | 4.7763 | 4.8853 | 5.4923 |
| (0.083, −0.167, 0.125) | 1.9811 | 2.0332 | 2.1173 | 4.7765 | 4.9102 | 5.5107 |
| (0.5, 0.417, −0.25) | 1.8882 | 1.9907 | 2.3578 | 4.9442 | 5.2348 | 5.5774 |
| (0.5, 0.333, 0.125) | 1.8863 | 1.9649 | 2.3575 | 4.9944 | 5.0537 | 5.6419 |
| (0.417, 0.5, 0.25) | 1.8757 | 2.0062 | 2.3568 | 4.9863 | 5.2545 | 5.5365 |
| (0.5, 0.417, 0.25) | 1.8889 | 2.0009 | 2.3568 | 4.9869 | 5.2164 | 5.5337 |
| (0.083, 0.5, 0.125) | 1.9484 | 2.0464 | 2.1137 | 4.7779 | 4.9831 | 5.4376 |
| (0.167, 0.167, −0.125) | 2.0128 | 2.0668 | 2.1547 | 4.7779 | 5.0337 | 5.6274 |
| (0.083, 0, 0.062) | 2.0277 | 2.0637 | 2.1224 | 4.7783 | 4.8303 | 5.6799 |
| (0.417, −0.417, −0.125) | 1.8992 | 1.9623 | 2.3561 | 5.0334 | 5.0533 | 5.6386 |
| (0.333, 0.333, 0) | 1.9302 | 1.9862 | 2.3559 | 5.0063 | 5.0508 | 5.6781 |
| (0.083, −0.083, 0.125) | 1.9999 | 2.0418 | 2.1228 | 4.7791 | 4.9060 | 5.5935 |
| (0.083, 0.417, −0.25) | 1.9594 | 2.0420 | 2.0979 | 4.7796 | 5.2454 | 5.4131 |
| (0.125, 0.042, 0) | 2.0357 | 2.0716 | 2.1145 | 4.7799 | 4.8544 | 5.6734 |
| (0, 0.417, 0.25) | 1.9261 | 2.0361 | 2.0802 | 4.7801 | 5.1970 | 5.3655 |
| (0.083, 0.042, 0.062) | 2.0277 | 2.0763 | 2.1207 | 4.7804 | 4.8331 | 5.6588 |
| (0.083, 0, 0.125) | 2.0085 | 2.0617 | 2.1249 | 4.7812 | 4.9088 | 5.6555 |
| (0.083, −0.25, −0.25) | 1.9475 | 2.0016 | 2.0642 | 4.7813 | 5.1776 | 5.3946 |
| (0, 0.333, −0.25) | 1.9382 | 2.0443 | 2.0867 | 4.7832 | 5.1725 | 5.3985 |
| (0.083, 0.083, 0.062) | 2.0250 | 2.0876 | 2.1183 | 4.7832 | 4.8382 | 5.6309 |
| (0.417, 0.417, −0.25) | 1.8999 | 2.0122 | 2.3506 | 4.9714 | 5.2043 | 5.5888 |
| (0.125, 0.083, 0) | 2.0350 | 2.0788 | 2.1211 | 4.7854 | 4.8589 | 5.6512 |
| (0.083, 0.083, 0.125) | 2.0032 | 2.0873 | 2.1219 | 4.7855 | 4.9186 | 5.6089 |
| (0.167, 0.5, −0.125) | 1.9888 | 2.0164 | 2.1400 | 4.7855 | 5.1054 | 5.4856 |
| (0.083, 0.125, 0.062) | 2.0205 | 2.0949 | 2.1168 | 4.7864 | 4.8455 | 5.6012 |

BoltzTraP2 returned 2.4250 eV for the valence band's top and 4.7094 eV for the conduction band's bottom. Their difference is a gap of 2.284 eV, against 2.335 eV in the run that relaxed the cell, which had rVV10 and other settings. A semilocal gap is too narrow, and a hybrid functional widens it by mixing in exact exchange. In separate runs in our DFT code, the dielectric-dependent hybrid of r²SCAN made this state's gap 1.200 eV wider than r²SCAN did, so for transport the two sides were moved that much further apart. That matters only for carriers that heat excites across it, and leaves the masses as they are.

A series can swing between its points, so 40 further k-points beside the edges were calculated and kept out of the fit:

| k | V1 calculated | V1 fitted | C1 calculated | C1 fitted |
| --- | --- | --- | --- | --- |
| (−0.012, −0.007, 0.007) | 2.1107 | 2.1109 | 4.7401 | 4.7406 |
| (−0.009, 0.019, −0.039) | 2.1162 | 2.1157 | 4.7364 | 4.7368 |
| (0.032, −0.047, −0.024) | 2.1089 | 2.1091 | 4.7332 | 4.7349 |
| (0.059, 0.038, −0.102) | 2.1058 | 2.1042 | 4.7194 | 4.7184 |
| (−0.012, 0.159, 0.007) | 2.1111 | 2.1111 | 4.7386 | 4.7389 |
| (−0.009, 0.185, −0.039) | 2.1168 | 2.1167 | 4.7372 | 4.7373 |
| (0.032, 0.12, −0.024) | 2.1118 | 2.1116 | 4.7384 | 4.7400 |
| (0.059, 0.205, −0.102) | 2.1153 | 2.1139 | 4.7268 | 4.7261 |
| (−0.012, 0.326, 0.007) | 2.1070 | 2.1071 | 4.7352 | 4.7353 |
| (−0.009, 0.352, −0.039) | 2.1102 | 2.1105 | 4.7336 | 4.7336 |
| (0.032, 0.286, −0.024) | 2.1121 | 2.1121 | 4.7410 | 4.7422 |
| (0.059, 0.371, −0.102) | 2.1113 | 2.1106 | 4.7242 | 4.7255 |
| (−0.012, 0.493, 0.007) | 2.1075 | 2.1075 | 4.7338 | 4.7339 |
| (−0.009, −0.481, −0.039) | 2.1073 | 2.1075 | 4.7315 | 4.7318 |
| (0.032, 0.453, −0.024) | 2.1086 | 2.1085 | 4.7344 | 4.7359 |
| (0.059, −0.462, −0.102) | 2.1004 | 2.1004 | 4.7130 | 4.7142 |
| (−0.012, 0.493, 0.257) | 2.0808 | 2.0812 | 4.7759 | 4.7751 |
| (−0.009, −0.481, 0.211) | 2.0916 | 2.0908 | 4.7429 | 4.7454 |
| (0.032, 0.453, 0.226) | 2.0874 | 2.0864 | 4.7758 | 4.7775 |
| (0.059, −0.462, 0.148) | 2.1061 | 2.1053 | 4.7552 | 4.7565 |
| (0.322, 0.326, 0.007) | 2.3473 | 2.3472 | 5.0019 | 5.0004 |
| (0.325, 0.352, −0.039) | 2.3507 | 2.3508 | 4.9888 | 4.9933 |
| (0.365, 0.286, −0.024) | 2.3527 | 2.3528 | 4.9759 | 4.9793 |
| (0.392, 0.371, −0.102) | 2.3805 | 2.3810 | 4.9988 | 5.0003 |
| (0.322, 0.493, 0.007) | 2.3331 | 2.3332 | 5.0026 | 5.0018 |
| (0.325, −0.481, −0.039) | 2.3222 | 2.3223 | 4.9837 | 4.9881 |
| (0.365, 0.453, −0.024) | 2.3794 | 2.3793 | 5.0358 | 5.0369 |
| (0.392, −0.462, −0.102) | 2.3642 | 2.3640 | 5.0349 | 5.0385 |
| (0.488, 0.326, 0.007) | 2.3718 | 2.3718 | 4.9893 | 4.9883 |
| (0.491, 0.352, −0.039) | 2.3841 | 2.3844 | 4.9865 | 4.9891 |
| (−0.468, 0.286, −0.024) | 2.3257 | 2.3255 | 4.9305 | 4.9316 |
| (−0.441, 0.371, −0.102) | 2.3574 | 2.3576 | 4.9562 | 4.9551 |
| (0.488, 0.493, 0.007) | 2.4247 | 2.4248 | 5.0632 | 5.0637 |
| (0.491, −0.481, −0.039) | 2.4222 | 2.4223 | 5.0606 | 5.0595 |
| (−0.468, 0.453, −0.024) | 2.4130 | 2.4132 | 5.0389 | 5.0405 |
| (−0.441, −0.462, −0.102) | 2.4099 | 2.4100 | 5.0366 | 5.0380 |
| (0.488, 0.493, 0.257) | 2.3688 | 2.3691 | 4.9803 | 4.9794 |
| (0.491, −0.481, 0.211) | 2.3861 | 2.3848 | 4.9862 | 4.9874 |
| (−0.468, 0.453, 0.226) | 2.3673 | 2.3677 | 4.9984 | 5.0003 |
| (−0.441, −0.462, 0.148) | 2.3963 | 2.3960 | 5.0205 | 5.0219 |

Over all the bands, weighted by how near each level is to its edge, the root mean square miss is 1.0 meV. The series overshoots the calculated edges by 3 meV at most.

### Valleys and band edges

A valley is a minimum of a band's distance from the gap. Minima with a barrier of under 15 meV between them count as one valley, which is placed at a point of symmetry if it holds one, and its depth is that of its lowest point. These lie within 0.3 eV of their edge. Copies are those that symmetry makes, less any that are joined in that way, and more copies or bands hold more carriers at the same energy.

| Carriers | k | Depth (eV) | Copies | Bands |
| --- | --- | --- | --- | --- |
| holes | (0.5, 0.5, 0) | 0.000 | 1 | 1 |
| holes | (0.5, 0.5, 0.5) | 0.230 | 1 | 1 |
| electrons | (−0.062, 0.354, 0.125) | 0.000 | 2 | 1 |
| electrons | (0.479, −0.062, 0.229) | 0.079 | 2 | 1 |
| electrons | (0, 0, 0) | 0.081 | 1 | 1 |
| electrons | (0.5, 0, 0) | 0.198 | 1 | 1 |

The highest valence band is 0.43 eV wide among the calculated points, and the lowest conduction band 0.44 eV.

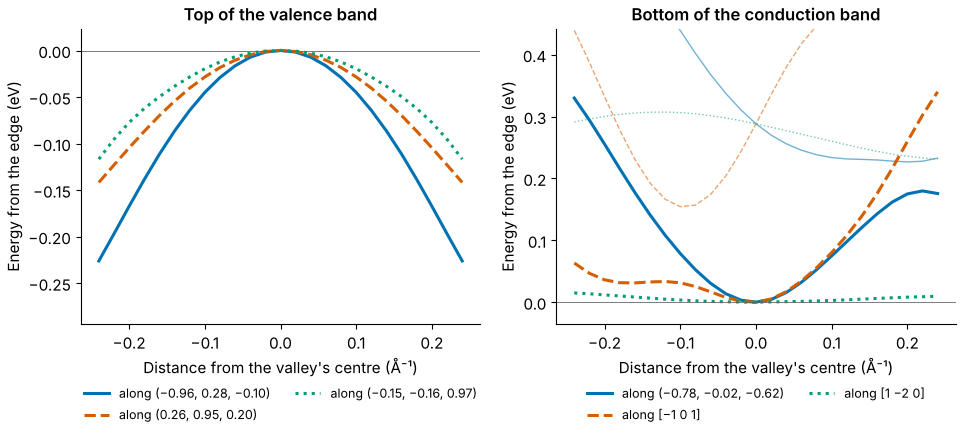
The interpolated bands of KH2Pb2AuO4 (S25) near each edge, in r²SCAN, along the three principal axes of that side's conductivity. Thick lines are the band at the edge, and thin ones any of the next three that come into view. The two panels have their own scales.

The band at the holes' edge, in eV from that edge, through k = (0.5, 0.5, 0):

| Distance (Å⁻¹) | Along (−0.96, 0.28, −0.10) | Along (0.26, 0.95, 0.20) | Along (−0.15, −0.16, 0.97) |
| --- | --- | --- | --- |
| −0.24 | −0.2261 | −0.1417 | −0.1167 |
| −0.22 | −0.1970 | −0.1230 | −0.0954 |
| −0.20 | −0.1674 | −0.1046 | −0.0773 |
| −0.18 | −0.1386 | −0.0868 | −0.0623 |
| −0.16 | −0.1114 | −0.0699 | −0.0496 |
| −0.14 | −0.0865 | −0.0544 | −0.0384 |
| −0.12 | −0.0643 | −0.0404 | −0.0284 |
| −0.10 | −0.0450 | −0.0284 | −0.0196 |
| −0.08 | −0.0290 | −0.0183 | −0.0123 |
| −0.06 | −0.0164 | −0.0104 | −0.0067 |
| −0.04 | −0.0072 | −0.0046 | −0.0028 |
| −0.02 | −0.0017 | −0.0010 | −0.0006 |
| 0.00 | 0.0001 | 0.0001 | 0.0001 |
| 0.02 | −0.0017 | −0.0010 | −0.0006 |
| 0.04 | −0.0072 | −0.0046 | −0.0028 |
| 0.06 | −0.0164 | −0.0104 | −0.0067 |
| 0.08 | −0.0290 | −0.0183 | −0.0123 |
| 0.10 | −0.0450 | −0.0284 | −0.0196 |
| 0.12 | −0.0643 | −0.0404 | −0.0284 |
| 0.14 | −0.0865 | −0.0544 | −0.0384 |
| 0.16 | −0.1114 | −0.0699 | −0.0496 |
| 0.18 | −0.1386 | −0.0868 | −0.0623 |
| 0.20 | −0.1674 | −0.1046 | −0.0773 |
| 0.22 | −0.1970 | −0.1230 | −0.0954 |
| 0.24 | −0.2261 | −0.1417 | −0.1167 |

Its rise is its mean move away from the gap at ±0.04 Å⁻¹, and a parabola has m/mₑ = 3.81 eV Å² × k² over that rise. These masses are the fitted series' at this one point, and the next section's average over all the warm carriers.

| Along | Rise (meV) | Mass (mₑ) |
| --- | --- | --- |
| (−0.96, 0.28, −0.10) | 7.30 | 0.84 |
| (0.26, 0.95, 0.20) | 4.70 | 1.3 |
| (−0.15, −0.16, 0.97) | 2.90 | 2.1 |

The band at the electrons' edge, in eV from that edge, through k = (−0.062, 0.354, 0.125):

| Distance (Å⁻¹) | Along (−0.78, −0.02, −0.62) | Along [−1 0 1] | Along [1 −2 0] |
| --- | --- | --- | --- |
| −0.24 | 0.3298 | 0.0633 | 0.0150 |
| −0.22 | 0.2942 | 0.0467 | 0.0136 |
| −0.20 | 0.2555 | 0.0362 | 0.0118 |
| −0.18 | 0.2159 | 0.0315 | 0.0101 |
| −0.16 | 0.1774 | 0.0312 | 0.0084 |
| −0.14 | 0.1413 | 0.0327 | 0.0066 |
| −0.12 | 0.1083 | 0.0335 | 0.0049 |
| −0.10 | 0.0787 | 0.0313 | 0.0035 |
| −0.08 | 0.0526 | 0.0254 | 0.0023 |
| −0.06 | 0.0306 | 0.0168 | 0.0013 |
| −0.04 | 0.0138 | 0.0078 | 0.0007 |
| −0.02 | 0.0034 | 0.0015 | 0.0003 |
| 0.00 | 0.0001 | 0.0001 | 0.0001 |
| 0.02 | 0.0044 | 0.0053 | 0.0004 |
| 0.04 | 0.0156 | 0.0170 | 0.0009 |
| 0.06 | 0.0322 | 0.0342 | 0.0014 |
| 0.08 | 0.0524 | 0.0555 | 0.0020 |
| 0.10 | 0.0748 | 0.0802 | 0.0028 |
| 0.12 | 0.0979 | 0.1079 | 0.0039 |
| 0.14 | 0.1209 | 0.1394 | 0.0050 |
| 0.16 | 0.1428 | 0.1755 | 0.0061 |
| 0.18 | 0.1618 | 0.2163 | 0.0072 |
| 0.20 | 0.1750 | 0.2597 | 0.0082 |
| 0.22 | 0.1798 | 0.3023 | 0.0089 |
| 0.24 | 0.1756 | 0.3400 | 0.0096 |

Its rises and masses are found in the same way. A rise that is smaller than the fit's miss gives only a rough mass.

| Along | Rise (meV) | Mass (mₑ) |
| --- | --- | --- |
| (−0.78, −0.02, −0.62) | 14.60 | 0.42 |
| [−1 0 1] | 12.30 | 0.50 |
| [1 −2 0] | 0.70 | 8.7 |

### Effective masses

The mass that counts for conduction averages over every valley and band that the carriers occupy. With one time τ between collisions, σ = ne²τ/m, so the calculated σ/τ and n give the tensor 1/m without any knowledge of τ.

For holes at 300 K, BoltzTraP2 returned these densities and conductivities, with σ/τ in 10¹⁶ S/(m s):

| Fermi level into the band (eV) | Holes per cm³ | xx | xy | xz | yy | yz | zz |
| --- | --- | --- | --- | --- | --- | --- | --- |
| −0.210 | 1.14×10¹⁶ | 0.0344 | −0.0038 | 0.0022 | 0.0230 | 0.0006 | 0.0166 |
| −0.190 | 2.48×10¹⁶ | 0.0747 | −0.0082 | 0.0047 | 0.0498 | 0.0012 | 0.0360 |
| −0.170 | 5.38×10¹⁶ | 0.1618 | −0.0178 | 0.0102 | 0.1079 | 0.0026 | 0.0779 |
| −0.150 | 1.16×10¹⁷ | 0.3505 | −0.0387 | 0.0221 | 0.2337 | 0.0057 | 0.1688 |
| −0.130 | 2.52×10¹⁷ | 0.7588 | −0.0837 | 0.0478 | 0.5060 | 0.0124 | 0.3654 |
| −0.110 | 5.45×10¹⁷ | 1.6404 | −0.1809 | 0.1033 | 1.0936 | 0.0267 | 0.7900 |
| −0.090 | 1.18×10¹⁸ | 3.5352 | −0.3896 | 0.2226 | 2.3562 | 0.0576 | 1.7029 |
| −0.070 | 2.52×10¹⁸ | 7.5686 | −0.8335 | 0.4767 | 5.0418 | 0.1232 | 3.6471 |
| −0.050 | 5.32×10¹⁸ | 15.9875 | −1.7581 | 1.0074 | 10.6384 | 0.2596 | 7.7099 |
| −0.030 | 1.10×10¹⁹ | 32.9076 | −3.6077 | 2.0755 | 21.8483 | 0.5318 | 15.8948 |
| −0.010 | 2.17×10¹⁹ | 64.7518 | −7.0571 | 4.0918 | 42.8097 | 1.0340 | 31.3734 |
| +0.010 | 4.01×10¹⁹ | 119.1720 | −12.8525 | 7.5588 | 78.2217 | 1.8507 | 58.0752 |
| +0.030 | 6.87×10¹⁹ | 202.0990 | −21.4299 | 12.9021 | 131.2050 | 2.9675 | 99.4747 |

Between those rows, the 1.0×10¹⁷ holes per cm³ of a net doping of 10¹⁷ have this σ/τ, in the same unit:

```
    0.3010    -0.0332     0.0190
   -0.0332     0.2007     0.0049
    0.0190     0.0049     0.1449
```

Dividing by ne²/mₑ = 0.2818, also in that unit, gives 1/m in 1/mₑ:

```
    1.068    -0.118     0.067
   -0.118     0.712     0.017
    0.067     0.017     0.514
```

Its principal masses are 0.90 along (0.96, −0.28, 0.10), 1.5 along (0.26, 0.95, 0.20) and 2.0 along (−0.15, −0.16, 0.98). The conductivity mass of grains side by side is their harmonic mean, 1.31 mₑ. The Fermi level lies 0.154 eV from the edge, inside the gap, where one parabolic band of free electrons would hold 6.50×10¹⁶ per cm³. The density-of-states mass is therefore (1.00×10¹⁷/6.50×10¹⁶)^(2/3) = 1.33 mₑ.

With four different tenths of the k-points left out of the fit, though never the two at the edges, the conductivity mass is 1.309, 1.305, 1.310 and 1.307. Its largest change, 0.0026 mₑ, is taken as the error from the sampling.

For electrons at 300 K, BoltzTraP2 returned these densities and conductivities, with σ/τ in 10¹⁶ S/(m s):

| Fermi level into the band (eV) | Electrons per cm³ | xx | xy | xz | yy | yz | zz |
| --- | --- | --- | --- | --- | --- | --- | --- |
| −0.240 | 1.08×10¹⁶ | 0.0490 | 0.0000 | 0.0113 | 0.0015 | 0.0018 | 0.0437 |
| −0.220 | 2.35×10¹⁶ | 0.1062 | 0.0001 | 0.0246 | 0.0032 | 0.0040 | 0.0948 |
| −0.200 | 5.09×10¹⁶ | 0.2301 | 0.0001 | 0.0532 | 0.0070 | 0.0087 | 0.2054 |
| −0.180 | 1.10×10¹⁷ | 0.4986 | 0.0002 | 0.1153 | 0.0151 | 0.0188 | 0.4451 |
| −0.160 | 2.39×10¹⁷ | 1.0804 | 0.0005 | 0.2499 | 0.0328 | 0.0408 | 0.9643 |
| −0.140 | 5.18×10¹⁷ | 2.3393 | 0.0011 | 0.5412 | 0.0711 | 0.0884 | 2.0879 |
| −0.120 | 1.12×10¹⁸ | 5.0592 | 0.0026 | 1.1705 | 0.1538 | 0.1913 | 4.5147 |
| −0.100 | 2.42×10¹⁸ | 10.9122 | 0.0061 | 2.5256 | 0.3325 | 0.4131 | 9.7347 |
| −0.080 | 5.19×10¹⁸ | 23.4041 | 0.0155 | 5.4204 | 0.7160 | 0.8884 | 20.8640 |
| −0.060 | 1.10×10¹⁹ | 49.6075 | 0.0431 | 11.5049 | 1.5311 | 1.8939 | 44.1609 |
| −0.040 | 2.30×10¹⁹ | 102.6900 | 0.1316 | 23.8768 | 3.2290 | 3.9656 | 91.1748 |
| −0.020 | 4.60×10¹⁹ | 203.4360 | 0.4124 | 47.4936 | 6.6467 | 8.0282 | 179.8820 |
| 0.000 | 8.65×10¹⁹ | 375.0770 | 1.2002 | 87.9387 | 13.2009 | 15.3689 | 330.3410 |

Between those rows, the 1.0×10¹⁷ electrons per cm³ of a net doping of 10¹⁷ have this σ/τ, in the same unit:

```
    0.4520     0.0002     0.1046
    0.0002     0.0137     0.0171
    0.1046     0.0171     0.4035
```

Dividing by ne²/mₑ = 0.2818, also in that unit, gives 1/m in 1/mₑ:

```
    1.604     0.001     0.371
    0.001     0.049     0.061
    0.371     0.061     1.432
```

Its principal masses are 0.53 along (0.78, 0.02, 0.62), 0.88 along [−1 0 1] and 22 along [−1 2 0]. The conductivity mass of grains side by side is their harmonic mean, 0.973 mₑ. The Fermi level lies 0.183 eV from the edge, inside the gap, where one parabolic band of free electrons would hold 2.15×10¹⁶ per cm³. The density-of-states mass is therefore (1.00×10¹⁷/2.15×10¹⁶)^(2/3) = 2.78 mₑ.

With four different tenths of the k-points left out of the fit, though never the two at the edges, the conductivity mass is 0.9786, 0.9737, 0.9727 and 0.9787. Its largest change, 0.0061 mₑ, is taken as the error from the sampling. BoltzTraP2's four fits and sums, for both carriers, took 41 s on 4 CPUs (Intel Xeon @ 2.80GHz).

Hotter carriers reach further from the edge, where a band is no longer a parabola and other valleys begin:

| Carriers | T (K) | Lightest | Middle | Heaviest | Conductivity mass | Density-of-states mass |
| --- | --- | --- | --- | --- | --- | --- |
| holes | 300 | 0.901 | 1.46 | 2.00 | 1.31 | 1.33 |
| holes | 600 | 1.06 | 1.82 | 2.20 | 1.54 | 1.43 |
| holes | 900 | 1.42 | 2.52 | 2.80 | 2.06 | 1.61 |
| electrons | 300 | 0.526 | 0.878 | 21.8 | 0.973 | 2.78 |
| electrons | 600 | 0.671 | 1.00 | 10.4 | 1.16 | 2.61 |
| electrons | 900 | 0.781 | 1.21 | 8.86 | 1.35 | 2.55 |

### The undoped crystal

A band holds carriers as N = 2(m kT/2πħ²)^(3/2) levels at its edge would, with m the density-of-states mass above. Heat then excites nᵢ = √(N_c N_v) exp(−E_g/2kT) of each kind. The gap is 2.284 + 1.200 = 3.484 eV, with the correction from the dielectric-dependent hybrid of r²SCAN, and is kept at its value for atoms at rest. Hybrids differ in how much exact exchange they mix in, and so in the gap. In the calculation of this polymorph's optics, HSE06 widens it by 2.808 − 2.335 = 0.473 eV. That would multiply nᵢ at 300 K by exp((1.200 − 0.473) eV/2kT), which is about 1.3×10⁶, and shows how uncertain nᵢ is.

| T (K) | N_c (per cm³) | N_v (per cm³) | E_g/2kT | nᵢ (per cm³) | Fermi level above the valence top (eV) |
| --- | --- | --- | --- | --- | --- |
| 300 | 1.17×10²⁰ | 3.86×10¹⁹ | 67.39 | 3.62×10⁻¹⁰ | 1.728 |
| 600 | 2.99×10²⁰ | 1.21×10²⁰ | 33.70 | 4.42×10⁵ | 1.719 |
| 900 | 5.32×10²⁰ | 2.65×10²⁰ | 22.46 | 6.59×10¹⁰ | 1.715 |

### The Hall effect

With one kind of carrier alone, a Hall measurement gives n/r in place of the carriers' density n. With one time between collisions, the factor r is 1 for a single parabolic band, and departs from it where bands are warped or where light and heavy carriers conduct together. The sums were taken on a mesh of 75×63×55. For each carrier, S is the sum of v²(−∂f/∂E) along an axis, in 1/mₑ, and A is that of the slopes times the band's curvature in the plane of two axes, in 1/mₑ². For a field along axis 3, r₃ = A₁₂/(S₁S₂), and likewise for the others. None is given where the carriers would have to move along an axis with a mass over 3, since they would hop. A time that changes with energy would raise r. The fit and these sums took 10 s on 16 CPUs (AMD EPYC).

For holes, axes 1, 2 and 3 lie along (−0.96, 0.28, −0.10), (0.26, 0.95, 0.20) and (−0.15, −0.16, 0.98).

| T (K) | Per cm³ | S₁ | S₂ | S₃ | A₂₃ | A₁₃ | A₁₂ | r₁ | r₂ | r₃ |
| --- | --- | --- | --- | --- | --- | --- | --- | --- | --- | --- |
| 300 | 10¹⁷ | 1.110 | 0.6840 | 0.5011 | 0.3401 | 0.5553 | 0.7628 | 0.99 | 1.00 | 1.01 |
| 300 | 10¹⁹ | 1.105 | 0.6794 | 0.5006 | 0.3373 | 0.5525 | 0.7548 | 0.99 | 1.00 | 1.01 |
| 300 | 10²⁰ | 1.070 | 0.6420 | 0.5016 | 0.3175 | 0.5355 | 0.6911 | 0.99 | 1.00 | 1.01 |
| 600 | 10¹⁷ | 0.9436 | 0.5504 | 0.4551 | 0.2505 | 0.4466 | 0.5596 | 1.00 | 1.04 | 1.08 |
| 600 | 10¹⁹ | 0.9393 | 0.5469 | 0.4539 | 0.2482 | 0.4437 | 0.5543 | 1.00 | 1.04 | 1.08 |
| 600 | 10²⁰ | 0.9000 | 0.5162 | 0.4421 | 0.2272 | 0.4176 | 0.5083 | 1.00 | 1.05 | 1.10 |
| 900 | 10¹⁷ | 0.7015 | 0.3942 | 0.3626 | 0.1538 | 0.2951 | 0.3612 | 1.08 | 1.16 | 1.31 |
| 900 | 10¹⁹ | 0.6980 | 0.3919 | 0.3613 | 0.1523 | 0.2928 | 0.3581 | 1.08 | 1.16 | 1.31 |
| 900 | 10²⁰ | 0.6665 | 0.3710 | 0.3495 | 0.1389 | 0.2727 | 0.3306 | 1.07 | 1.17 | 1.34 |

For electrons, axes 1, 2 and 3 lie along (−0.78, −0.02, −0.62), [−1 0 1] and [1 −2 0].

| T (K) | Per cm³ | S₁ | S₂ | S₃ | A₂₃ | A₁₃ | A₁₂ | r₃ |
| --- | --- | --- | --- | --- | --- | --- | --- | --- |
| 300 | 10¹⁷ | 1.900 | 1.139 | 0.04589 | 0.04534 | 0.02453 | 2.107 | 0.97 |
| 300 | 10¹⁹ | 1.891 | 1.131 | 0.04636 | 0.04546 | 0.02416 | 2.079 | 0.97 |
| 300 | 10²⁰ | 1.808 | 1.069 | 0.05209 | 0.04850 | 0.02248 | 1.857 | 0.96 |
| 600 | 10¹⁷ | 1.464 | 1.027 | 0.09628 | 0.07906 | 0.02885 | 1.478 | 0.99 |
| 600 | 10¹⁹ | 1.459 | 1.025 | 0.09693 | 0.07950 | 0.02891 | 1.470 | 0.99 |
| 600 | 10²⁰ | 1.408 | 1.014 | 0.1029 | 0.08352 | 0.02950 | 1.402 | 0.99 |
| 900 | 10¹⁷ | 1.155 | 0.9522 | 0.1138 | 0.08190 | 0.02485 | 1.098 | 1.04 |
| 900 | 10¹⁹ | 1.152 | 0.9514 | 0.1141 | 0.08202 | 0.02483 | 1.094 | 1.04 |
| 900 | 10²⁰ | 1.120 | 0.9446 | 0.1165 | 0.08293 | 0.02460 | 1.055 | 1.04 |

### Limits

A mass's error bar is its largest change when a tenth of the k-points is left out of the fit. That covers the sampling alone, and not the functional or the model. Along [−1 2 0] the electrons' mass is over 3, so their motion that way would be by hopping, and band transport's values along it aren't to be believed. Spin–orbit coupling is left out of S25, though heavy elements make up much of a band edge in the run that relaxed the cell, so that side's mass is uncertain. No Boltzmann mobility is given. It would need the static permittivity and the elastic constants of this cell from DFT. Whether the crystal can be doped is a question for its defects.

## Thermoelectric transport in KH2Pb2AuO4 (S25)

The bands are VASP's, in r²SCAN, with a Hubbard U where the polymorph has one.

The values are those of state S25, which stands for the polymorph. The bands, and any rates of scattering, are those of the calculation of the carriers.

### From the bands alone

The Seebeck coefficient S is the mean entropy that a carrier takes with it, over its charge. It depends on how the time between collisions changes with energy, and not on its size, so with few carriers, all of one kind, the bands nearly settle it. Rigid bands are filled to each doping. Two simple models show how much it hangs on the scattering: one time for all carriers, and a rate in proportion to the density of states, as sound waves give. σ/τ is the conductivity for each second of that one time. A mean S is tr(σS)/tr σ, in which each direction counts by its conductivity, so off-diagonal terms can put it outside the three entries shown. The second model's rate can turn the sign of S, which is that model's doing and no prediction. Where heat excites about as many carriers as the doping gives, electrons and holes cancel in S, which then hangs on the gap and on the ratio of their times.

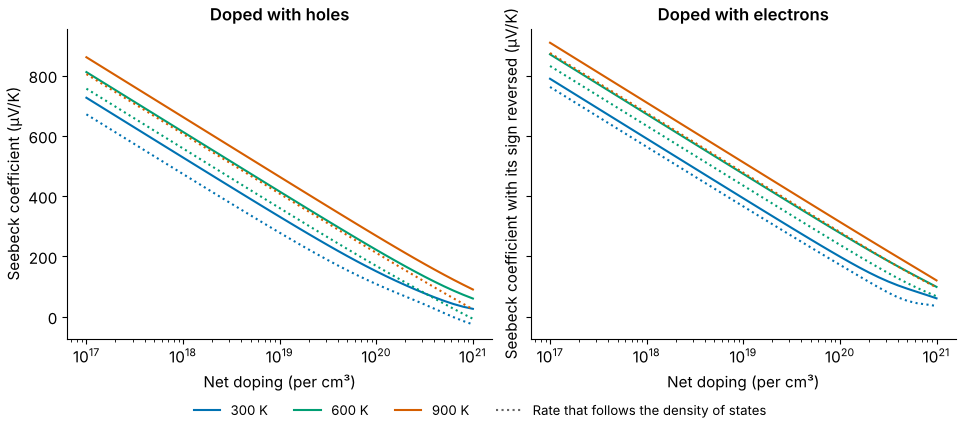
The Seebeck coefficient of KH2Pb2AuO4 (S25) from its bands alone, for grains side by side. Solid lines give every carrier the same time between collisions, and dotted ones a rate of scattering in proportion to the density of states.

With holes, BoltzTraP2's sums give the following, with S in μV/K:

| T (K) | Net doping per cm³ | Fermi level into the band (eV) | S xx | S yy | S zz | Mean S | Mean S in the second model | σ/τ (S/(m s)) |
| --- | --- | --- | --- | --- | --- | --- | --- | --- |
| 300 | 10¹⁷ | −0.154 | +727 | +720 | +734 | +726 | +671 | 2.16×10¹⁵ |
| 300 | 3×10¹⁷ | −0.125 | +633 | +625 | +639 | +632 | +577 | 6.47×10¹⁵ |
| 300 | 10¹⁸ | −0.094 | +529 | +521 | +535 | +528 | +473 | 2.15×10¹⁶ |
| 300 | 3×10¹⁸ | −0.065 | +435 | +427 | +441 | +434 | +379 | 6.46×10¹⁶ |
| 300 | 10¹⁹ | −0.033 | +333 | +325 | +339 | +332 | +279 | 2.15×10¹⁷ |
| 300 | 3×10¹⁹ | 0.000 | +242 | +234 | +249 | +241 | +191 | 6.39×10¹⁷ |
| 300 | 10²⁰ | +0.046 | +152 | +143 | +159 | +151 | +108 | 2.08×10¹⁸ |
| 300 | 3×10²⁰ | +0.112 | +84 | +73 | +84 | +80 | +44 | 5.83×10¹⁸ |
| 300 | 10²¹ | +0.226 | +24 | +14 | +42 | +26 | −26 | 1.27×10¹⁹ |
| 600 | 10¹⁷ | −0.367 | +813 | +800 | +822 | +811 | +756 | 1.83×10¹⁵ |
| 600 | 3×10¹⁷ | −0.310 | +718 | +706 | +728 | +717 | +662 | 5.49×10¹⁵ |
| 600 | 10¹⁸ | −0.248 | +614 | +602 | +624 | +613 | +558 | 1.83×10¹⁶ |
| 600 | 3×10¹⁸ | −0.191 | +520 | +507 | +530 | +518 | +464 | 5.49×10¹⁶ |
| 600 | 10¹⁹ | −0.128 | +417 | +404 | +426 | +415 | +360 | 1.82×10¹⁷ |
| 600 | 3×10¹⁹ | −0.068 | +323 | +310 | +333 | +322 | +267 | 5.42×10¹⁷ |
| 600 | 10²⁰ | +0.003 | +223 | +210 | +233 | +222 | +168 | 1.75×10¹⁸ |
| 600 | 3×10²⁰ | +0.083 | +138 | +124 | +149 | +137 | +82 | 4.72×10¹⁸ |
| 600 | 10²¹ | +0.199 | +54 | +45 | +85 | +60 | −7 | 1.07×10¹⁹ |
| 900 | 10¹⁷ | −0.611 | +859 | +847 | +878 | +861 | +805 | 1.37×10¹⁵ |
| 900 | 3×10¹⁷ | −0.526 | +765 | +752 | +784 | +766 | +710 | 4.11×10¹⁵ |
| 900 | 10¹⁸ | −0.433 | +661 | +648 | +680 | +662 | +606 | 1.37×10¹⁶ |
| 900 | 3×10¹⁸ | −0.347 | +566 | +554 | +585 | +568 | +512 | 4.10×10¹⁶ |
| 900 | 10¹⁹ | −0.253 | +463 | +450 | +482 | +464 | +408 | 1.36×10¹⁷ |
| 900 | 3×10¹⁹ | −0.167 | +369 | +356 | +388 | +370 | +314 | 4.05×10¹⁷ |
| 900 | 10²⁰ | −0.068 | +267 | +254 | +287 | +268 | +212 | 1.30×10¹⁸ |
| 900 | 3×10²⁰ | +0.031 | +176 | +164 | +199 | +179 | +121 | 3.54×10¹⁸ |
| 900 | 10²¹ | +0.162 | +84 | +72 | +116 | +90 | +25 | 8.57×10¹⁸ |

With four different tenths of the k-points left out of the fit, the mean S at 300 K and 10¹⁹ holes per cm³ is +331.9, +331.2, +332.2 and +332.0.

With electrons, BoltzTraP2's sums give the following, with S in μV/K:

| T (K) | Net doping per cm³ | Fermi level into the band (eV) | S xx | S yy | S zz | Mean S | Mean S in the second model | σ/τ (S/(m s)) |
| --- | --- | --- | --- | --- | --- | --- | --- | --- |
| 300 | 10¹⁷ | −0.183 | −785 | −910 | −788 | −789 | −762 | 2.90×10¹⁵ |
| 300 | 3×10¹⁷ | −0.154 | −691 | −816 | −693 | −695 | −667 | 8.69×10¹⁵ |
| 300 | 10¹⁸ | −0.123 | −587 | −712 | −590 | −591 | −564 | 2.90×10¹⁶ |
| 300 | 3×10¹⁸ | −0.094 | −492 | −618 | −495 | −496 | −469 | 8.68×10¹⁶ |
| 300 | 10¹⁹ | −0.063 | −389 | −515 | −392 | −393 | −366 | 2.88×10¹⁷ |
| 300 | 3×10¹⁹ | −0.032 | −294 | −424 | −299 | −299 | −273 | 8.55×10¹⁷ |
| 300 | 10²⁰ | +0.005 | −191 | −329 | −203 | −199 | −172 | 2.75×10¹⁸ |
| 300 | 3×10²⁰ | +0.053 | −104 | −239 | −133 | −120 | −84 | 7.62×10¹⁸ |
| 300 | 10²¹ | +0.141 | −31 | −92 | −79 | −61 | −36 | 2.21×10¹⁹ |
| 600 | 10¹⁷ | −0.414 | −845 | −958 | −890 | −870 | −832 | 2.43×10¹⁵ |
| 600 | 3×10¹⁷ | −0.357 | −750 | −864 | −795 | −776 | −737 | 7.29×10¹⁵ |
| 600 | 10¹⁸ | −0.295 | −646 | −760 | −691 | −672 | −633 | 2.43×10¹⁶ |
| 600 | 3×10¹⁸ | −0.238 | −552 | −665 | −597 | −577 | −539 | 7.29×10¹⁶ |
| 600 | 10¹⁹ | −0.175 | −448 | −561 | −493 | −474 | −435 | 2.42×10¹⁷ |
| 600 | 3×10¹⁹ | −0.117 | −353 | −466 | −400 | −380 | −341 | 7.24×10¹⁷ |
| 600 | 10²⁰ | −0.050 | −250 | −359 | −299 | −278 | −238 | 2.37×10¹⁸ |
| 600 | 3×10²⁰ | +0.020 | −157 | −255 | −211 | −189 | −149 | 6.81×10¹⁸ |
| 600 | 10²¹ | +0.126 | −59 | −127 | −120 | −99 | −68 | 2.00×10¹⁹ |
| 900 | 10¹⁷ | −0.665 | −876 | −960 | −930 | −909 | −875 | 2.09×10¹⁵ |
| 900 | 3×10¹⁷ | −0.580 | −781 | −865 | −835 | −814 | −780 | 6.26×10¹⁵ |
| 900 | 10¹⁸ | −0.487 | −677 | −761 | −732 | −710 | −676 | 2.09×10¹⁶ |
| 900 | 3×10¹⁸ | −0.401 | −583 | −667 | −637 | −616 | −582 | 6.26×10¹⁶ |
| 900 | 10¹⁹ | −0.308 | −479 | −563 | −533 | −512 | −478 | 2.08×10¹⁷ |
| 900 | 3×10¹⁹ | −0.221 | −384 | −467 | −439 | −418 | −384 | 6.22×10¹⁷ |
| 900 | 10²⁰ | −0.124 | −280 | −362 | −336 | −314 | −281 | 2.05×10¹⁸ |
| 900 | 3×10²⁰ | −0.028 | −186 | −262 | −242 | −221 | −189 | 5.93×10¹⁸ |
| 900 | 10²¹ | +0.102 | −81 | −143 | −139 | −120 | −97 | 1.75×10¹⁹ |

With four different tenths of the k-points left out of the fit, the mean S at 300 K and 10¹⁹ electrons per cm³ is −393.9, −393.4, −392.9 and −393.1.

### Limits

The error bar on a Seebeck coefficient from the bands alone is its largest change when a tenth of the k-points is left out of the fit. That covers the sampling alone, and not the functional or the model. Along [−1 2 0] the electrons' mass is over 3, so their motion that way would be by hopping, and band transport's values along it aren't to be believed. Spin–orbit coupling is left out of S25, though heavy elements make up much of a band edge in the run that relaxed the cell, so that side's mass is uncertain. No power factor is given. It would need the static permittivity and the elastic constants of this cell from DFT. The bands are taken as rigid, and as they are at 0 K. Whether the crystal can be doped so far, or survives these temperatures, isn't decided here.
